# Simulated properties of Lu2Cr3I12F3, polymorph S2

The nominal charges in Lu2Cr3I12F3 are Lu +3, Cr +3, I -1 and F -1. A structure search gave the polymorphs and their orderings their names. “The learned potential” is the interatomic potential of that search. Our DFT code, like VASP, is a plane-wave DFT code. r²SCAN+EpsX is a hybrid whose share of exact exchange is set by the crystal's calculated ε∞. These logs supplement a report on the compound, whose other calculations supply the inputs that aren't derived here.

S2, an ordered state, as relaxed in r²SCAN+rVV10 with no U, in fractional coordinates:
P-1; a 10.593, b 11.777, c 12.331, α 80.2, β 75.4, γ 68.8
Lu 2i 0.921 0.628 0.916
Lu 2i 0.919 0.951 0.919
Cr 2i 0.293 0.435 0.299
Cr 2i 0.303 0.772 0.292
Cr 2i 0.505 0.832 0.497
I 2i 0.155 0.725 0.854
I 2i 0.680 0.550 0.931
I 2i 0.328 0.825 0.062
I 2i 0.486 0.139 0.729
I 2i 0.490 0.211 0.281
I 2i 0.895 0.334 0.682
I 2i 0.490 0.543 0.264
I 2i 0.701 0.263 0.482
I 2i 0.696 0.947 0.460
I 2i 0.096 0.993 0.324
I 2i 0.078 0.347 0.330
I 2i 0.712 0.610 0.475
F 2i 0.821 0.814 0.958
F 2i 0.930 0.556 0.086
F 2i 0.936 0.956 0.087
Lu has 6 I/F at 2.13–2.99 Å; Cr has 6 I at 2.71–2.77 Å.
By those neighbours, the Lu polyhedra share edges with one another and form chains; the Cr polyhedra share edges with one another and form chains. All the bonds between cations and anions together form sheets.

A calculation below may use another cell or other axes, or relax the structure again.

## Magnetism of Lu2Cr3I12F3, polymorph S2

These runs look for the magnetic ground state. They fix a Hubbard U, try several fillings of the open shells, and go on to compare spin orders where there are any to compare.

Starting structure, polymorph S2, as r²SCAN+rVV10 relaxed it
atoms  volume (Å³ an atom)
40     34.564

Our DFT code, linear response in r²SCAN+U, polymorph S2, in a first state, with U in = Cr 4.0 eV, cell repeated 1×1×1
Crystal: 40 atoms, lattice volume = 1382.554 Å³
Cr (atom 6 and its equivalents): n₀ = 4.6610, χ₀ = -0.3426 eV⁻¹, χ = -0.1489 eV⁻¹, U = 3.796 eV
Cr (atom 7 and its equivalents): n₀ = 4.6572, χ₀ = -0.3416 eV⁻¹, χ = -0.1489 eV⁻¹, U = 3.790 eV
Cr (atom 8 and its equivalents): n₀ = 4.6694, χ₀ = -0.3394 eV⁻¹, χ = -0.1481 eV⁻¹, U = 3.803 eV

Our DFT code, linear response in r²SCAN+U, polymorph S2, in the lowest state of the search below, with U in = Cr 3.8 eV, cell repeated 1×1×1
Crystal: 40 atoms, lattice volume = 1382.554 Å³
Cr (atom 6 and its equivalents): n₀ = 4.6609, χ₀ = -0.3493 eV⁻¹, χ = -0.1506 eV⁻¹, U = 3.776 eV
Cr (atom 7 and its equivalents): n₀ = 4.6572, χ₀ = -0.3483 eV⁻¹, χ = -0.1506 eV⁻¹, U = 3.770 eV
Cr (atom 8 and its equivalents): n₀ = 4.6695, χ₀ = -0.3461 eV⁻¹, χ = -0.1499 eV⁻¹, U = 3.783 eV

U by element, polymorph S2. The U used comes from the state before the last search, as the mean over that element's sites, and the last column is how far it moves when recalculated in that search's lowest state
element  U used (eV)  from             change (eV)
Cr       3.8          linear response  -0.02

Occupation-matrix control in r²SCAN+U, polymorph S2, Cr with 3 electrons: 12 of 12 starts converged, and the lowest 10 end within 1 meV an ion of each other
above lowest (eV an ion)  gap (eV)  moments (μB)
0.0000                    0.94      Cr |m| 3.49 to 3.50 I |m| 0.02 to 0.19

Our DFT code, U-ramping in r²SCAN+U, polymorph S2 (some columns)
ramp step   1: up U = 0.0000 eV  F+E_penalty+E_count = -264845.63595024 eV  (n_scf = 23, accepted)
ramp step   2: up U = 0.2500 eV  F+E_penalty+E_count = -264844.79802958 eV  (n_scf = 12, accepted)
ramp step   3: up U = 0.5000 eV  F+E_penalty+E_count = -264843.96935528 eV  (n_scf = 12, accepted)
ramp step   4: up U = 1.0000 eV  F+E_penalty+E_count = -264842.34078372 eV  (n_scf = 13, accepted)
ramp step   5: up U = 1.5000 eV  F+E_penalty+E_count = -264840.75259402 eV  (n_scf = 13, accepted)
ramp step   6: up U = 2.2500 eV  F+E_penalty+E_count = -264838.45187032 eV  (n_scf = 14, accepted)
ramp step   7: up U = 3.0000 eV  F+E_penalty+E_count = -264836.25671513 eV  (n_scf = 14, accepted)
ramp step   8: up U = 3.7500 eV  F+E_penalty+E_count = -264834.17345126 eV  (n_scf = 14, accepted)
ramp step   9: up U = 3.8000 eV  F+E_penalty+E_count = -264834.03862868 eV  (n_scf = 9, accepted)

The routes to the ground state at that U, polymorph S2. Each is named for its start, which the run is free to leave. The fillings tried have the nominal charge's count of electrons, or one within an electron of it. Where none of them beat the state that the search began with, an element's lowest filling is that state's
route                          E (eV)         gap (eV)  moments (μB)
lowest of all                  -264834.03863  0.937     Cr +3.49,+3.50,+3.49,+3.49,+3.50,+3.49 I |m| 0.02 to 0.19
each element's lowest filling  -264834.03862  0.936     Cr +3.49,+3.50,+3.49,+3.49,+3.50,+3.49 I |m| 0.02 to 0.19
Our code's search              -264834.03863  0.937     Cr +3.49,+3.50,+3.49,+3.49,+3.50,+3.49 I |m| 0.02 to 0.19
U-ramping                      -264834.03863  0.937     Cr +3.49,+3.50,+3.49,+3.49,+3.50,+3.49 I |m| 0.02 to 0.19

The state that goes on, after relaxation of the cell and atoms in r²SCAN+U+D4, polymorph S2
state      atoms  volume (Å³ an atom)  space group  E (eV)         gap (eV)  moments (μB)
filling 1  40     35.788               P-1          -264838.37479  0.783     Cr +3.59,+3.60,+3.58,+3.58,+3.60,+3.59 I |m| 0.02 to 0.21

The primitive cell to which the supercells and wavevectors below refer, and its spins, polymorph S2
a =  10.6954  -0.0034  -0.0345  (Å; length 10.695)
b =   4.2804  11.1112   0.0061  (Å; length 11.907)
c =   3.1506   1.0797  12.0362  (Å; length 12.488)
element  fractional position   moment (μB)
Cr       0.2913 0.4356 0.2956  +3.59
Cr       0.3016 0.7746 0.2896  +3.60
Cr       0.5055 0.8318 0.4971  +3.58
Cr       0.4949 0.1687 0.5026  +3.58
Cr       0.6987 0.2259 0.7102  +3.60
Cr       0.7089 0.5650 0.7042  +3.59

Collinear spin orders in r²SCAN+U, polymorph S2: the lowest 14 of 33, each against parallel spins in its own supercell (rows of the matrix on the primitive cell)
supercell    spins         above parallel (meV a primitive cell)  gap (eV)
100/010/002  uuuuuudddddd  -1.799                                 0.86
200/010/001  uuuuuudddddd  9.016                                  0.87
100/011/002  uuuuuudddddd  50.545                                 0.99
101/011/002  uuuuuudddddd  54.828                                 1.01
100/011/002  udduudduuddu  71.936                                 0.99
101/011/002  udduudduuddu  76.514                                 1.02
100/011/002  uuuduudddudd  87.056                                 1.01
100/011/002  uududddduduu  101.831                                1.00
100/010/001  uuuduu        118.335                                0.84
200/010/001  uududddduduu  124.466                                1.02
200/010/001  udduudduuddu  126.171                                0.99
100/010/001  udduud        130.782                                0.97
100/010/001  uuuddd        131.266                                1.01
100/010/001  uududd        133.356                                1.02

The order that is called the lowest from here on, polymorph S2
uuuuuudddddd in 100/010/002
By total energy a primitive cell, a run in another supercell lies below it, because the two supercells' parallel starts differ by more than its lead over that run. That can come from their k-meshes, or from a parallel start trapped in a higher state, which would flatter its supercell's orders, so this order may not be the lowest.

Heisenberg fit, E = −Σ J s·s′ over pairs of unit spins within 8.5 Å, polymorph S2: 33 orders, rms energy 156.151 meV, rms miss of an order that is left out 6.364 meV
pair   distance (Å)  pairs a cell  J (meV)         error (meV)
Cr–Cr  3.98–3.98     1             16.708          1.079
Cr–Cr  4.05–4.07     6             16.973          0.279
Cr–Cr  6.87–6.88     3             1.677           0.448
Cr–Cr  6.93–6.93     2             2.478           0.534
Cr–Cr  6.97–6.99     4             1.522           0.344
Cr–Cr  7.14–7.14     2             1.359           0.527
Cr–Cr  7.83–7.84     5             -0.052          0.277
Cr–Cr  7.93–7.93     1             not determined
Cr–Cr  7.99–7.99     2             not determined
Cr–Cr  8.02–8.02     2             not determined
Cr–Cr  8.07–8.07     2             not determined
Cr–Cr  8.12–8.12     1             not determined
Cr–Cr  8.20–8.21     3             not determined
Cr–Cr  8.23–8.23     1             not determined

Our DFT code, HSE06, polymorph S2, the lowest order, run in supercell 100/010/002
Crystal: 80 atoms, lattice volume = 2863.023 Å³
Magnetization: 0.0000 μB (634.0000 up, 634.0000 down)
Absolute magnetization: 49.5161 μB (∫|ρ↑−ρ↓|, with the PAW one-centre terms)
E sigma→0 (E₀):  -529002.787385 eV

Our DFT code, HSE06, polymorph S2, a rival (uuuuuu in 100/010/001), run in supercell 100/010/002
Crystal: 80 atoms, lattice volume = 2863.023 Å³
Magnetization: 36.0000 μB (652.0000 up, 616.0000 down)
Absolute magnetization: 49.5387 μB (∫|ρ↑−ρ↓|, with the PAW one-centre terms)
E sigma→0 (E₀):  -529002.788007 eV

That rival above the lowest order, polymorph S2. It is the closest among the orders that fit one supercell with the lowest, kept their moments before the hybrid and differ from it in the fitted pairs' alignments. The hybrid's difference is rounded to a hundredth of a meV
functional  meV a primitive cell
r²SCAN+U    1.799
HSE06       -0.310

Classical Monte Carlo on the fitted couplings, without anisotropy, polymorph S2. Those that aren't determined keep the damped fit's own values. The order parameter m is the root of the spins' share in their strongest wavevector, and the other columns are the largest cell's. χ is from the net moment's mean square with nothing subtracted, so in a cell with a net moment it grows with the cell
T (K)  m, 384 spins  m, 1296 spins  m, 3840 spins  C (k_B a spin)  χ (μB/T a spin)  net moment / saturation  wavevector
9.88   0.766         0.868          0.869          1.01            5.17             0.062                    0 0 0.5
12.2   0.803         0.859          0.852          1.09            5.98             0.073                    0 0 0.5
16.2   0.736         0.719          0.785          1.03            6.04             0.087                    0 0 0.5
20     0.612         0.784          0.790          1.18            2.35             0.059                    0 0 0.5
26.6   0.707         0.596          0.600          1.01            5.04             0.103                    0 0 0.5
35.3   0.630         0.492          0.525          1.06            7.22             0.144                    0 0 0.5
46.8   0.529         0.437          0.375          1.29            3.59             0.098                    0 0 0.375
57.9   0.463         0.340          0.240          1.17            3.2              0.122                    0 0 0.375
76.8   0.372         0.233          0.156          1.26            0.926            0.074                    0 0 0.25

Peaks in that Monte Carlo, polymorph S2
spins  peak of m's variance (K)  maximum of smoothed C (K)  its height (k_B a spin)
384    14.97                     66.7                       1.35
1296   22.11                     57.9                       1.26
3840   32.71                     62.1                       1.27
peak of m's variance for 8 sets of couplings drawn from the fit's errors, each cooled through half as many temperatures, 384 spins (K): 59.79, 6.97, 56.13, 15.25, 56.28, 16.67, 38.61, 60.6
their standard deviation (K): 22.61
m at the lowest temperature (2 K), from the smallest cell to the largest: 0.972, 0.967, 0.976
the largest cell's strongest wavevector at the 32 temperatures below the peak: 0 0 0.5 at 32
its highest m there: 0.976

The lowest order after its own relaxation in r²SCAN+U+D4, polymorph S2. A supercell has its own k-mesh, so this energy doesn't compare with the primitive cell's
state         atoms  volume (Å³ an atom)  space group  E (eV)         gap (eV)  moments (μB)
lowest order  80     35.788               P-1          -529676.75541  0.859     Cr |m| 3.58 to 3.60 I |m| 0.02 to 0.21



Our DFT code, the lowest of the runs with spin–orbit coupling, polymorph S2. Fully relativistic potentials give this energy a zero of its own.
r²SCAN+U gives a shell that isn't half full too little orbital moment, in an f shell by several times, so its orbital and total moments here are unreliable
Magnetization: |M| = 0.0000 μB,  M = (-0.0000, -0.0000, -0.0000) μB
E sigma→0 (E₀):  -528881.466862 eV
--- Hubbard shell moments (per corrected site; Tr N in electrons; μ in μ_B) ---
  shell 0 (Cr): Tr N=4.6402  μ_S=(+1.1977, -3.5299, -0.9575)  μ_L=(+0.0156, -0.0408, -0.0112)  μ=(+1.2133, -3.5707, -0.9687)
  shell 1 (Cr): Tr N=4.6371  μ_S=(+1.1978, -3.5306, -0.9595)  μ_L=(+0.0109, -0.0315, -0.0096)  μ=(+1.2087, -3.5621, -0.9691)
  shell 2 (Cr): Tr N=4.6472  μ_S=(+1.1953, -3.5219, -0.9565)  μ_L=(+0.0128, -0.0349, -0.0108)  μ=(+1.2082, -3.5568, -0.9673)
  shell 3 (Cr): Tr N=4.6472  μ_S=(+1.1953, -3.5219, -0.9565)  μ_L=(+0.0128, -0.0349, -0.0108)  μ=(+1.2082, -3.5568, -0.9673)
  shell 4 (Cr): Tr N=4.6372  μ_S=(+1.1977, -3.5306, -0.9595)  μ_L=(+0.0109, -0.0315, -0.0096)  μ=(+1.2086, -3.5620, -0.9691)
  (the other shells' lines are left out)

Our DFT code, high-frequency dielectric tensor by linear response in HSE06, polymorph S2, and the hybrid's share of exact exchange
  4.153    0.102    0.371
  0.102    4.462   -0.149
  0.371   -0.149    3.867
3 / trace = 3 / 12.481 = 0.24
Our DFT code warned that the k-mesh looks too coarse for this response.

On the structure relaxed in r2SCAN+EpsX+D4, polymorph S2 (80 atoms, P-1, 34.908 Å³ an atom). The gaps are between the points of a coarse k-mesh, and so are upper limits
method and order                E (eV)         gap (eV)  net moment (μB)  moments (μB)
r2SCAN+EpsX+D4, lowest order    -529652.98233  2.812     0.0              Cr |m| 3.19 to 3.20 I |m| 0.00 to 0.10
r2SCAN+EpsX+D4, parallel spins  -529652.9834   2.773     36.0             Cr |m| 3.19 to 3.20 I |m| 0.01 to 0.10
HSE06+D4, lowest order          -529024.15141  2.012     0.0              Cr |m| 3.16 to 3.17

The lowest order's own cell after that relaxation, and its moments over 0.3 μB, polymorph S2
a =  10.5775   0.0242  -0.0517  (Å; length 10.578)
b =   4.2619  11.0511   0.0074  (Å; length 11.844)
c =  -4.3794   2.1557  23.9384  (Å; length 24.431)
element  fractional position   moment (μB)
Cr       0.4429 0.4357 0.1487  +3.19
Cr       0.4498 0.7720 0.1461  +3.20
Cr       0.7539 0.8326 0.2488  +3.19
Cr       0.7462 0.1680 0.2511  +3.19
Cr       0.0503 0.2286 0.3538  +3.20
Cr       0.0572 0.5649 0.3513  +3.19
Cr       0.9429 0.4357 0.6487  -3.19
Cr       0.9498 0.7720 0.6461  -3.20
Cr       0.2539 0.8326 0.7488  -3.19
Cr       0.2463 0.1680 0.7511  -3.19
Cr       0.5504 0.2286 0.8538  -3.20
Cr       0.5572 0.5649 0.8512  -3.19

### Limits

An order is the lowest only among the collinear ones that were tried, and on the one state of the open shells that they started from. Any temperature is for classical spins with fitted couplings. For an open f shell that isn't half filled, those leave out the shell's large anisotropy, and the temperature is no prediction.

## Charges and bonding of Lu2Cr3I12F3 in polymorph S2

It is one ordered structure, in space group P-1.

Bader's analysis divides space at the surfaces across which the electron density has no gradient, so that each nucleus has a basin. The basins were found in the density of all electrons, rebuilt from the projector-augmented waves, with the weights of Yu and Trinkle in critic2. The smooth valence density was then added up in them, since a grid can't resolve the cusps at the nuclei.

The cell has 40 atoms, and these vectors in Å, which fix the axes x, y and z and all fractional coordinates: a₁ = (10.5929, 0.0093, -0.0278); a₂ = (4.2525, 10.9824, -0.0065); a₃ = (3.1287, 1.0542, 11.8804). The density is that of r²SCAN+rVV10 in VASP at 600 eV, on a 2×2×2 mesh of k-points, and is tabulated on a grid of 180×200×216 points. A Hubbard U − J of 2 eV on the d shell of Cr is added, as calculated in VASP for this composition, chosen within the range tried to match HSE06's moment, and the structure is kept as it was relaxed, without a U and with the relaxation's own spins. The spins are in the lowest collinear order that was found for a cell of 40 atoms, with all parallel.

```
       N       E                     dE             d eps       ncg     rms          rms(c)
DAV:   1     0.906807251535E+04    0.90681E+04   -0.11922E+05 13104   0.329E+03
DAV:   2     0.307192605517E+04   -0.59961E+04   -0.52649E+04 10784   0.151E+03
DAV:   3     0.859203987478E+02   -0.29860E+04   -0.28390E+04 13120   0.736E+02
DAV:   4    -0.778482254317E+03   -0.86440E+03   -0.80894E+03 15136   0.416E+02
DAV:   5    -0.969723040368E+03   -0.19124E+03   -0.18383E+03 15360   0.252E+02
DAV:   6    -0.998630368857E+03   -0.28907E+02   -0.27810E+02 15528   0.750E+01    0.517E+01
DAV:   7    -0.894412288879E+03    0.10422E+03   -0.17985E+02 14208   0.887E+01    0.300E+01
DAV:   8    -0.899392405010E+03   -0.49801E+01   -0.48209E+01 15344   0.384E+01    0.220E+01
DAV:   9    -0.901146517414E+03   -0.17541E+01   -0.16935E+01 15024   0.316E+01    0.137E+01
DAV:  10    -0.902007407369E+03   -0.86089E+00   -0.91152E+00 15240   0.178E+01    0.788E+00
DAV:  11    -0.902340268635E+03   -0.33286E+00   -0.33760E+00 13648   0.146E+01    0.508E+00
DAV:  12    -0.902359903037E+03   -0.19634E-01   -0.16502E+00 14184   0.134E+01    0.194E+00
DAV:  13    -0.902475421765E+03   -0.11552E+00   -0.10860E+00 14088   0.612E+00    0.165E+00
DAV:  14    -0.902499302377E+03   -0.23881E-01   -0.37975E-01 15344   0.237E+00    0.170E+00
DAV:  15    -0.902521574560E+03   -0.22272E-01   -0.79136E-02 14496   0.161E+00    0.205E+00
DAV:  16    -0.902490139577E+03    0.31435E-01   -0.42862E-02 12992   0.236E+00    0.106E+00
DAV:  17    -0.902504925726E+03   -0.14786E-01   -0.22735E-01 13160   0.277E+00    0.980E-01
DAV:  18    -0.902502693370E+03    0.22324E-02   -0.98317E-02 12808   0.185E+00    0.936E-01
DAV:  19    -0.902496557145E+03    0.61362E-02   -0.33927E-02 13608   0.927E-01    0.657E-01
DAV:  20    -0.902492592755E+03    0.39644E-02   -0.28685E-02 13032   0.111E+00    0.266E-01
DAV:  21    -0.902494624282E+03   -0.20315E-02   -0.24072E-02 13760   0.749E-01    0.166E-01
DAV:  22    -0.902495033814E+03   -0.40953E-03   -0.35376E-03 13816   0.357E-01    0.192E-01
DAV:  23    -0.902494614318E+03    0.41950E-03   -0.12096E-03 12008   0.212E-01    0.143E-01
DAV:  24    -0.902494396185E+03    0.21813E-03   -0.24123E-03 10984   0.297E-01    0.638E-02
DAV:  25    -0.902494324362E+03    0.71824E-04   -0.10967E-03 13184   0.207E-01    0.604E-02
DAV:  26    -0.902494328248E+03   -0.38858E-05   -0.50093E-04 10664   0.116E-01    0.446E-02
DAV:  27    -0.902494346568E+03   -0.18320E-04   -0.28142E-04  8584   0.166E-01    0.402E-02
DAV:  28    -0.902494299810E+03    0.46759E-04   -0.17207E-04  8664   0.136E-01    0.234E-02
DAV:  29    -0.902494313263E+03   -0.13453E-04   -0.13394E-04  8240   0.796E-02    0.218E-02
DAV:  30    -0.902494330711E+03   -0.17448E-04   -0.12740E-04  8864   0.460E-02    0.321E-02
DAV:  31    -0.902494316164E+03    0.14547E-04   -0.16428E-05  6616   0.473E-02    0.252E-02
DAV:  32    -0.902494317777E+03   -0.16135E-05   -0.30730E-05  7160   0.403E-02
   1 F= -.90249432E+03 E0= -.90249432E+03  d E =-.111046E-50  mag=    18.0000
```

This is critic2's table, with the atoms in order of atomic number. Volumes are in bohr³, each of 0.14818 Å³. The last column has the valence electrons in each basin, and the columns cp, ncp and mult, which label the sites, aren't used. Nor are Pop and Lap, the sums of the whole density and its Laplacian, which the cusps spoil.

```
* Integrated atomic properties
# Integrable properties 1 to 4
# Id   cp   ncp   Name  Z   mult     Volume            Pop             Lap          electrons
  1    1    1      F    9   --   1.51009330E+02  9.81357724E+00 -1.16682544E-02  7.79931807E+00
  2    2    1      F    9   --   1.51009330E+02  9.81357724E+00 -1.16682542E-02  7.79931807E+00
  3    3    2      F    9   --   1.41406224E+02  9.76382398E+00 -3.82874988E-01  7.78938923E+00
  4    4    3      F    9   --   1.42184602E+02  9.78106692E+00  8.04478964E-01  7.79121042E+00
  5    5    2      F    9   --   1.41406224E+02  9.76382398E+00 -3.82874989E-01  7.78938923E+00
  6    6    3      F    9   --   1.42184602E+02  9.78106692E+00  8.04478964E-01  7.79121042E+00
  7    7    4      Cr   24  --   7.73339129E+01  2.22926783E+01  1.37518864E+00  1.27113149E+01
  8    8    5      Cr   24  --   7.75439786E+01  2.21714157E+01  6.25050905E-01  1.27106643E+01
  9    9    6      Cr   24  --   7.69591665E+01  2.20996158E+01  5.98528211E-01  1.27187096E+01
  10   10   6      Cr   24  --   7.69591665E+01  2.20996158E+01  5.98528211E-01  1.27187096E+01
  11   11   5      Cr   24  --   7.75439786E+01  2.21714157E+01  6.25050905E-01  1.27106643E+01
  12   12   4      Cr   24  --   7.73339129E+01  2.22926783E+01  1.37518864E+00  1.27113149E+01
  13   13   7      I    53  --   3.27522479E+02  5.23431965E+01 -2.98696757E-02  7.62034842E+00
  14   14   8      I    53  --   3.17466796E+02  5.20893809E+01 -1.90610018E+00  7.53748901E+00
  15   15   9      I    53  --   3.53241827E+02  5.44338620E+01 -4.86675426E-01  7.54783725E+00
  16   16   10     I    53  --   3.56866835E+02  5.17476525E+01  4.18318876E+00  7.43278338E+00
  17   17   8      I    53  --   3.17466796E+02  5.20893809E+01 -1.90610018E+00  7.53748901E+00
  18   18   7      I    53  --   3.27522479E+02  5.23431965E+01 -2.98696757E-02  7.62034842E+00
  19   19   9      I    53  --   3.53241827E+02  5.44338620E+01 -4.86675426E-01  7.54783725E+00
  20   20   11     I    53  --   2.98787062E+02  5.20361131E+01 -4.03058070E+00  7.42110585E+00
  21   21   12     I    53  --   3.26783602E+02  5.23887798E+01 -2.93068547E+00  7.43085318E+00
  22   22   10     I    53  --   3.56866835E+02  5.17476525E+01  4.18318876E+00  7.43278338E+00
  23   23   13     I    53  --   2.89499152E+02  5.25188019E+01 -1.44056631E+00  7.42189548E+00
  24   24   12     I    53  --   3.26783602E+02  5.23887798E+01 -2.93068547E+00  7.43085318E+00
  25   25   11     I    53  --   2.98787062E+02  5.20361131E+01 -4.03058070E+00  7.42110585E+00
  26   26   14     I    53  --   2.85006092E+02  5.25123951E+01 -1.73133608E-01  7.42575815E+00
  27   27   15     I    53  --   3.06041051E+02  5.17128125E+01 -2.83968780E+00  7.41789962E+00
  28   28   15     I    53  --   3.06041051E+02  5.17128125E+01 -2.83968780E+00  7.41789962E+00
  29   29   16     I    53  --   3.21245890E+02  5.26259959E+01  1.82603665E+00  7.54756990E+00
  30   30   16     I    53  --   3.21245890E+02  5.26259959E+01  1.82603665E+00  7.54756990E+00
  31   31   17     I    53  --   3.20962609E+02  5.20282971E+01  7.35936235E-01  7.54996639E+00
  32   32   17     I    53  --   3.20962609E+02  5.20282971E+01  7.35936235E-01  7.54996639E+00
  33   33   18     I    53  --   3.04125832E+02  5.23302884E+01  1.92328045E+00  7.42295912E+00
  34   34   13     I    53  --   2.89499152E+02  5.25188019E+01 -1.44056631E+00  7.42189548E+00
  35   35   18     I    53  --   3.04125832E+02  5.23302884E+01  1.92328045E+00  7.42295912E+00
  36   36   14     I    53  --   2.85006092E+02  5.25123951E+01 -1.73133608E-01  7.42575815E+00
  37   37   19     Lu   71  --   9.55762105E+01  6.66784955E+01  2.66731403E+00  2.28535776E+01
  38   38   20     Lu   71  --   9.54011520E+01  6.58036716E+01 -5.07160430E-01  2.28493504E+01
  39   39   20     Lu   71  --   9.54011520E+01  6.58036716E+01 -5.07160430E-01  2.28493504E+01
  40   40   19     Lu   71  --   9.55762105E+01  6.66784955E+01  2.66731403E+00  2.28535776E+01
------------------------------------------------------------------------------------------------
  Sum                            9.32992761E+03  1.71434384E+03  2.35265141E-11  3.94000000E+02
```

critic2 took 33.1 s, reading the grids included, with 16 threads (AMD EPYC).

The basins hold 394.000 of the cell's 394 valence electrons, and fill 1382.55 of its 1382.55 Å³. An atom's charge is the valence count that the calculation gives it, less the electrons N in its basin. Its radius is that of a sphere of the basin's volume.

The moments are sums of VASP's spin density in soft-edged spheres round the atoms, as large as can be without overlapping (radii Cr 1.23 Å). They miss the spin between the spheres, so they can lie below VASP's projected moments.

| Site | Atoms | Fractional position | Valence | N | Charge (e) | Volume (Å³) | Radius (Å) | Moment in a sphere (μB) |
| --- | --- | --- | --- | --- | --- | --- | --- | --- |
| Lu1 | 2 | 0.921 0.628 0.916 | 25 | 22.854 | +2.146 | 14.16 | 1.50 | 0.00, 0.00 |
| Lu2 | 2 | 0.919 0.951 0.919 | 25 | 22.849 | +2.151 | 14.14 | 1.50 | 0.00, 0.00 |
| Cr1 | 2 | 0.293 0.435 0.299 | 14 | 12.711 | +1.289 | 11.46 | 1.40 | +3.15, +3.15 |
| Cr2 | 2 | 0.303 0.772 0.292 | 14 | 12.711 | +1.289 | 11.49 | 1.40 | +3.16, +3.16 |
| Cr3 | 2 | 0.505 0.832 0.497 | 14 | 12.719 | +1.281 | 11.40 | 1.40 | +3.15, +3.15 |
| I1 | 2 | 0.155 0.725 0.854 | 7 | 7.620 | -0.620 | 48.53 | 2.26 | -0.01, -0.01 |
| I2 | 2 | 0.680 0.550 0.931 | 7 | 7.537 | -0.537 | 47.04 | 2.24 | -0.04, -0.04 |
| I3 | 2 | 0.328 0.825 0.062 | 7 | 7.548 | -0.548 | 52.35 | 2.32 | -0.04, -0.04 |
| I4 | 2 | 0.486 0.139 0.729 | 7 | 7.433 | -0.433 | 52.88 | 2.33 | -0.09, -0.09 |
| I5 | 2 | 0.490 0.211 0.281 | 7 | 7.421 | -0.421 | 44.28 | 2.19 | -0.09, -0.09 |
| I6 | 2 | 0.894 0.334 0.682 | 7 | 7.431 | -0.431 | 48.42 | 2.26 | -0.08, -0.08 |
| I7 | 2 | 0.490 0.543 0.264 | 7 | 7.422 | -0.422 | 42.90 | 2.17 | -0.09, -0.09 |
| I8 | 2 | 0.701 0.263 0.482 | 7 | 7.426 | -0.426 | 42.23 | 2.16 | -0.09, -0.09 |
| I9 | 2 | 0.696 0.947 0.460 | 7 | 7.418 | -0.418 | 45.35 | 2.21 | -0.09, -0.09 |
| I10 | 2 | 0.096 0.993 0.324 | 7 | 7.548 | -0.548 | 47.60 | 2.25 | -0.04, -0.04 |
| I11 | 2 | 0.078 0.347 0.330 | 7 | 7.550 | -0.550 | 47.56 | 2.25 | -0.04, -0.04 |
| I12 | 2 | 0.712 0.610 0.475 | 7 | 7.423 | -0.423 | 45.07 | 2.21 | -0.09, -0.09 |
| F1 | 2 | 0.821 0.814 0.958 | 7 | 7.799 | -0.799 | 22.38 | 1.75 | 0.00, 0.00 |
| F2 | 2 | 0.930 0.555 0.086 | 7 | 7.789 | -0.789 | 20.95 | 1.71 | 0.00, 0.00 |
| F3 | 2 | 0.936 0.956 0.087 | 7 | 7.791 | -0.791 | 21.07 | 1.71 | 0.00, 0.00 |

For an error bar the charges were found again in r²SCAN+U with lighter settings: 500 eV, a 1×1×1 mesh, a grid of 150×162×180 points and no rVV10.

```
* Integrated atomic properties
# Integrable properties 1 to 4
# Id   cp   ncp   Name  Z   mult     Volume            Pop             Lap          electrons
  1    1    1      F    9   --   1.50859469E+02  9.76992258E+00 -5.79417683E-01  7.79880287E+00
  2    2    1      F    9   --   1.50859469E+02  9.76992258E+00 -5.79417683E-01  7.79880287E+00
  3    3    2      F    9   --   1.41224308E+02  9.74142786E+00  7.74279697E-01  7.78890504E+00
  4    4    3      F    9   --   1.42014434E+02  9.78641560E+00 -3.71268307E+00  7.79126086E+00
  5    5    2      F    9   --   1.41224308E+02  9.74142786E+00  7.74279698E-01  7.78890504E+00
  6    6    3      F    9   --   1.42014434E+02  9.78641560E+00 -3.71268307E+00  7.79126086E+00
  7    7    4      Cr   24  --   7.70075043E+01  2.18715573E+01  1.56104537E+00  1.27006102E+01
  8    8    5      Cr   24  --   7.71746743E+01  2.17574250E+01  2.04819931E+00  1.26970557E+01
  9    9    6      Cr   24  --   7.66434622E+01  2.19518685E+01 -6.84802592E-01  1.27078725E+01
  10   10   6      Cr   24  --   7.66434622E+01  2.19518685E+01 -6.84802592E-01  1.27078725E+01
  11   11   5      Cr   24  --   7.71746743E+01  2.17574250E+01  2.04819931E+00  1.26970557E+01
  12   12   4      Cr   24  --   7.70075043E+01  2.18715573E+01  1.56104537E+00  1.27006102E+01
  13   13   7      I    53  --   3.27521250E+02  5.15736173E+01  2.91985505E+00  7.62328213E+00
  14   14   8      I    53  --   3.18380375E+02  5.25858036E+01 -5.80657983E+00  7.54159508E+00
  15   15   9      I    53  --   3.53208201E+02  5.29001879E+01  2.55317583E+00  7.55110642E+00
  16   16   10     I    53  --   3.57208480E+02  5.17287334E+01  3.05806114E+00  7.43776863E+00
  17   17   8      I    53  --   3.18380375E+02  5.25858036E+01 -5.80657983E+00  7.54159508E+00
  18   18   7      I    53  --   3.27521250E+02  5.15736173E+01  2.91985505E+00  7.62328213E+00
  19   19   9      I    53  --   3.53208201E+02  5.29001879E+01  2.55317583E+00  7.55110642E+00
  20   20   11     I    53  --   2.98672522E+02  5.12856525E+01  8.94882752E-02  7.42467890E+00
  21   21   12     I    53  --   3.26232327E+02  5.64150283E+01 -1.01078133E+01  7.43256815E+00
  22   22   10     I    53  --   3.57208480E+02  5.17287334E+01  3.05806114E+00  7.43776863E+00
  23   23   13     I    53  --   2.89509293E+02  5.16130365E+01 -3.12081598E+00  7.42639824E+00
  24   24   12     I    53  --   3.26232327E+02  5.64150283E+01 -1.01078133E+01  7.43256815E+00
  25   25   11     I    53  --   2.98672522E+02  5.12856525E+01  8.94882751E-02  7.42467890E+00
  26   26   14     I    53  --   2.85136731E+02  5.17444883E+01  2.32618767E-01  7.43100230E+00
  27   27   15     I    53  --   3.05911299E+02  5.15750706E+01 -3.08136852E+00  7.41947449E+00
  28   28   15     I    53  --   3.05911299E+02  5.15750706E+01 -3.08136852E+00  7.41947449E+00
  29   29   16     I    53  --   3.21080132E+02  5.20011354E+01  2.50838104E+00  7.54892631E+00
  30   30   16     I    53  --   3.21080132E+02  5.20011354E+01  2.50838104E+00  7.54892631E+00
  31   31   17     I    53  --   3.21027838E+02  5.22923298E+01  2.65595940E+00  7.55124756E+00
  32   32   17     I    53  --   3.21027838E+02  5.22923298E+01  2.65595940E+00  7.55124756E+00
  33   33   18     I    53  --   3.04130994E+02  5.16765085E+01  3.58747667E+00  7.42676364E+00
  34   34   13     I    53  --   2.89509293E+02  5.16130365E+01 -3.12081598E+00  7.42639824E+00
  35   35   18     I    53  --   3.04130994E+02  5.16765085E+01  3.58747667E+00  7.42676364E+00
  36   36   14     I    53  --   2.85136731E+02  5.17444883E+01  2.32618768E-01  7.43100230E+00
  37   37   19     Lu   71  --   9.56162423E+01  7.01566512E+01  1.09863526E-01  2.28526921E+01
  38   38   20     Lu   71  --   9.54121444E+01  6.81797744E+01  4.93121931E+00  2.28477149E+01
  39   39   20     Lu   71  --   9.54121444E+01  6.81797744E+01  4.93121931E+00  2.28477149E+01
  40   40   19     Lu   71  --   9.56162423E+01  7.01566512E+01  1.09863527E-01  2.28526921E+01
  41    --   --    ??   --  --   4.10561930E-01  1.55306913E-04  4.77847724E-02  1.56924299E-04
  42    --   --    ??   --  --   4.10561930E-01  1.55306913E-04  4.77847724E-02  1.56924299E-04
  43    --   --    ??   --  --   5.81562414E-01  1.12381439E-04  1.60728005E-02  1.15089357E-04
  44    --   --    ??   --  --   5.81562414E-01  1.12381439E-04  1.60728005E-02  1.15089357E-04
------------------------------------------------------------------------------------------------
  Sum                            9.32992761E+03  1.72121380E+03  4.10538444E-11  3.93999996E+02
```

critic2 took 26.6 s, reading the grids included, with 16 threads (AMD EPYC).

Then they were found with those settings in the hybrid HSE06, with no U.

```
       N       E                     dE             d eps       ncg     rms          rms(c)
DAV:   1    -0.232517485866E+03   -0.23252E+03   -0.63749E+00  1312   0.551E+01    0.240E+00
DAV:   2    -0.232765570166E+03   -0.24808E+00   -0.24414E+00  1648   0.845E+00    0.188E+00
DAV:   3    -0.232780612939E+03   -0.15043E-01   -0.22153E-01  1744   0.324E+00    0.144E+00
DAV:   4    -0.232774372451E+03    0.62405E-02   -0.59042E-02  1616   0.144E+00    0.112E+00
DAV:   5    -0.232768335145E+03    0.60373E-02   -0.16609E-02  1200   0.849E-01    0.873E-01
DAV:   6    -0.232765382566E+03    0.29526E-02   -0.87878E-03  1072   0.423E-01    0.655E-01
DAV:   7    -0.232763426393E+03    0.19562E-02   -0.15559E-03   768   0.509E-01    0.485E-01
DAV:   8    -0.232762359126E+03    0.10673E-02   -0.13207E-03   624   0.355E-01    0.361E-01
DAV:   9    -0.232761897579E+03    0.46155E-03   -0.21071E-03   704   0.364E-01    0.270E-01
DAV:  10    -0.232761660063E+03    0.23752E-03   -0.11190E-03   576   0.310E-01    0.199E-01
DAV:  11    -0.232761548183E+03    0.11188E-03   -0.73567E-04   544   0.306E-01    0.147E-01
DAV:  12    -0.232761505751E+03    0.42432E-04   -0.64720E-04   544   0.290E-01    0.109E-01
DAV:  13    -0.232761505870E+03   -0.11857E-06   -0.60644E-04   544   0.282E-01    0.802E-02
DAV:  14    -0.232761527860E+03   -0.21990E-04   -0.54310E-04   544   0.260E-01
   1 F= -.23276153E+03 E0= -.23276153E+03  d E =-.208585E-30  mag=    18.0000
```

```
* Integrated atomic properties
# Integrable properties 1 to 4
# Id   cp   ncp   Name  Z   mult     Volume            Pop             Lap          electrons
  1    1    1      F    9   --   1.51600289E+02  9.78310350E+00 -6.43284010E-01  7.81231716E+00
  2    2    1      F    9   --   1.51600387E+02  9.78310708E+00 -6.43180851E-01  7.81231939E+00
  3    3    2      F    9   --   1.42018680E+02  9.75521858E+00  4.34036017E-01  7.80296192E+00
  4    4    3      F    9   --   1.42727003E+02  9.79996346E+00 -3.44480206E+00  7.80500856E+00
  5    5    2      F    9   --   1.42018411E+02  9.75521953E+00  4.34146131E-01  7.80295754E+00
  6    6    3      F    9   --   1.42726776E+02  9.79996034E+00 -3.44490196E+00  7.80500439E+00
  7    7    4      Cr   24  --   7.87554039E+01  2.19145166E+01  1.67511049E+00  1.27427688E+01
  8    8    5      Cr   24  --   7.89256955E+01  2.18003685E+01  2.06640088E+00  1.27392508E+01
  9    9    6      Cr   24  --   7.83909171E+01  2.19946589E+01 -7.49501117E-01  1.27499104E+01
  10   10   6      Cr   24  --   7.83908922E+01  2.19946532E+01 -7.49493001E-01  1.27499084E+01
  11   11   5      Cr   24  --   7.89255544E+01  2.18003598E+01  2.06635863E+00  1.27392450E+01
  12   12   4      Cr   24  --   7.87553914E+01  2.19145149E+01  1.67510832E+00  1.27427686E+01
  13   13   7      I    53  --   3.27777548E+02  5.15810488E+01  2.78928559E+00  7.63232494E+00
  14   14   8      I    53  --   3.18049993E+02  5.25824525E+01 -5.98504580E+00  7.53880743E+00
  15   15   9      I    53  --   3.53020174E+02  5.28977725E+01  2.56219664E+00  7.54883378E+00
  16   16   10     I    53  --   3.56580825E+02  5.17156199E+01  3.08918835E+00  7.42379410E+00
  17   17   8      I    53  --   3.18049521E+02  5.25824447E+01 -5.98319830E+00  7.53880252E+00
  18   18   7      I    53  --   3.27777344E+02  5.15810499E+01  2.78924064E+00  7.63232012E+00
  19   19   9      I    53  --   3.53020166E+02  5.28977921E+01  2.56222215E+00  7.54883375E+00
  20   20   11     I    53  --   2.97984454E+02  5.12713244E+01  1.05837195E-02  7.40975583E+00
  21   21   12     I    53  --   3.25478326E+02  5.63998568E+01 -9.41396997E+00  7.41702981E+00
  22   22   10     I    53  --   3.56580627E+02  5.17156329E+01  3.08920593E+00  7.42379091E+00
  23   23   13     I    53  --   2.88763258E+02  5.15966258E+01 -2.79531029E+00  7.40979342E+00
  24   24   12     I    53  --   3.25477981E+02  5.63998636E+01 -9.41398049E+00  7.41702677E+00
  25   25   11     I    53  --   2.97984509E+02  5.12713078E+01  1.06436659E-02  7.40975800E+00
  26   26   14     I    53  --   2.84453145E+02  5.17299067E+01  1.23804932E-01  7.41593527E+00
  27   27   15     I    53  --   3.05117670E+02  5.15603044E+01 -2.95560470E+00  7.40408376E+00
  28   28   15     I    53  --   3.05117588E+02  5.15603126E+01 -2.95557536E+00  7.40408353E+00
  29   29   16     I    53  --   3.20813251E+02  5.19980699E+01  2.08583797E+00  7.54606967E+00
  30   30   16     I    53  --   3.20813410E+02  5.19980637E+01  2.08580301E+00  7.54606976E+00
  31   31   17     I    53  --   3.20732960E+02  5.22887718E+01  1.76558327E+00  7.54798762E+00
  32   32   17     I    53  --   3.20733266E+02  5.22887720E+01  1.76419256E+00  7.54799158E+00
  33   33   18     I    53  --   3.03406691E+02  5.16623459E+01  3.44405840E+00  7.41210810E+00
  34   34   13     I    53  --   2.88763154E+02  5.15966284E+01 -2.79535700E+00  7.40979395E+00
  35   35   18     I    53  --   3.03406763E+02  5.16623551E+01  3.44410880E+00  7.41210891E+00
  36   36   14     I    53  --   2.84453112E+02  5.17299001E+01  1.23724185E-01  7.41593329E+00
  37   37   19     Lu   71  --   9.47853967E+01  7.01261513E+01  1.02162749E+00  2.28232151E+01
  38   38   20     Lu   71  --   9.45412406E+01  6.81490581E+01  4.85733749E+00  2.28177689E+01
  39   39   20     Lu   71  --   9.45415628E+01  6.81490140E+01  4.85703570E+00  2.28177690E+01
  40   40   19     Lu   71  --   9.47867001E+01  7.01262040E+01  1.01848462E+00  2.28232384E+01
  41    --   --    ??   --  --   4.43399008E-01  1.60520620E-04  4.66822018E-02  1.62934876E-04
  42    --   --    ??   --  --   4.43406853E-01  1.60522720E-04  4.66817281E-02  1.62938462E-04
  43    --   --    ??   --  --   5.97384470E-01  1.07589705E-04  1.72571068E-02  1.10556350E-04
  44    --   --    ??   --  --   5.97382407E-01  1.07590046E-04  1.72583113E-02  1.10556136E-04
------------------------------------------------------------------------------------------------
  Sum                            9.32992761E+03  1.72121483E+03 -2.06045667E-11  3.93999996E+02
```

The error bar is the root of the sum of the squares of the two changes in each element's mean. It covers the settings and the choice between these two functionals, and not the choice of how to divide space.

| Element | First run (e) | Lighter settings (e) | HSE06 (e) | ± |
| --- | --- | --- | --- | --- |
| Lu | +2.149 | +2.150 | +2.180 | 0.030 |
| Cr | +1.286 | +1.298 | +1.256 | 0.044 |
| I | -0.481 | -0.485 | -0.476 | 0.010 |
| F | -0.793 | -0.793 | -0.807 | 0.014 |

Hirshfeld's rule divides space otherwise. It shares the density at each point among the atoms in proportion to their free, neutral densities, and usually gives smaller charges. Here it was applied to the smooth valence density of the first run.

```
* Integrated atomic properties
# Integrable properties 1 to 4
# Id   cp   ncp   Name  Z   mult     Volume            Pop             Lap          electrons
  1    1    1      F    9   --   8.33192400E+01  9.26637169E+00 -2.17803653E+00  7.26120097E+00
  2    2    1      F    9   --   8.33192400E+01  9.26637169E+00 -2.17803653E+00  7.26120097E+00
  3    3    2      F    9   --   8.41900994E+01  9.23157873E+00 -2.10743065E+00  7.26629740E+00
  4    4    3      F    9   --   8.40897828E+01  9.24820920E+00 -2.10796929E+00  7.26737127E+00
  5    5    2      F    9   --   8.41900994E+01  9.23157873E+00 -2.10743065E+00  7.26629740E+00
  6    6    3      F    9   --   8.40897828E+01  9.24820920E+00 -2.10796929E+00  7.26737127E+00
  7    7    4      Cr   24  --   1.38352455E+02  2.33073944E+01  8.61052848E-01  1.36569230E+01
  8    8    5      Cr   24  --   1.40760546E+02  2.31855968E+01  8.67394658E-01  1.36561920E+01
  9    9    6      Cr   24  --   1.37663732E+02  2.31157647E+01  8.61343813E-01  1.36642343E+01
  10   10   6      Cr   24  --   1.37663732E+02  2.31157647E+01  8.61343813E-01  1.36642343E+01
  11   11   5      Cr   24  --   1.40760546E+02  2.31855968E+01  8.67394658E-01  1.36561920E+01
  12   12   4      Cr   24  --   1.38352455E+02  2.33073944E+01  8.61052848E-01  1.36569230E+01
  13   13   7      I    53  --   2.78101304E+02  5.18104498E+01 -6.14959245E-01  7.12031838E+00
  14   14   8      I    53  --   2.76399514E+02  5.16368474E+01 -4.91933798E-01  7.11323328E+00
  15   15   9      I    53  --   3.03623044E+02  5.39765606E+01 -5.11020464E-01  7.11832662E+00
  16   16   10     I    53  --   3.19850062E+02  5.13929570E+01 -3.15071760E-01  7.10165913E+00
  17   17   8      I    53  --   2.76399514E+02  5.16368474E+01 -4.91933798E-01  7.11323328E+00
  18   18   7      I    53  --   2.78101304E+02  5.18104498E+01 -6.14959245E-01  7.12031838E+00
  19   19   9      I    53  --   3.03623044E+02  5.39765606E+01 -5.11020464E-01  7.11832662E+00
  20   20   11     I    53  --   2.76698180E+02  5.16942124E+01 -2.89791265E-01  7.10382461E+00
  21   21   12     I    53  --   2.97603849E+02  5.20348345E+01 -3.16282170E-01  7.10053987E+00
  22   22   10     I    53  --   3.19850062E+02  5.13929570E+01 -3.15071760E-01  7.10165913E+00
  23   23   13     I    53  --   2.68790638E+02  5.21785283E+01 -2.94753766E-01  7.10514785E+00
  24   24   12     I    53  --   2.97603849E+02  5.20348345E+01 -3.16282170E-01  7.10053987E+00
  25   25   11     I    53  --   2.76698180E+02  5.16942124E+01 -2.89791264E-01  7.10382461E+00
  26   26   14     I    53  --   2.65101224E+02  5.21717866E+01 -2.94517360E-01  7.10823954E+00
  27   27   15     I    53  --   2.83862030E+02  5.13745054E+01 -2.86133640E-01  7.10323032E+00
  28   28   15     I    53  --   2.83862030E+02  5.13745054E+01 -2.86133640E-01  7.10323032E+00
  29   29   16     I    53  --   2.83931217E+02  5.21800595E+01 -4.93714828E-01  7.12903189E+00
  30   30   16     I    53  --   2.83931217E+02  5.21800595E+01 -4.93714828E-01  7.12903189E+00
  31   31   17     I    53  --   2.82618907E+02  5.15803416E+01 -4.94104365E-01  7.12917433E+00
  32   32   17     I    53  --   2.82618907E+02  5.15803416E+01 -4.94104364E-01  7.12917433E+00
  33   33   18     I    53  --   2.83040883E+02  5.19912114E+01 -2.95257553E-01  7.10682859E+00
  34   34   13     I    53  --   2.68790638E+02  5.21785283E+01 -2.94753766E-01  7.10514785E+00
  35   35   18     I    53  --   2.83040883E+02  5.19912114E+01 -2.95257553E-01  7.10682859E+00
  36   36   14     I    53  --   2.65101224E+02  5.21717866E+01 -2.94517360E-01  7.10823954E+00
  37   37   19     Lu   71  --   2.86343540E+02  6.83343616E+01  4.24870397E+00  2.44456074E+01
  38   38   20     Lu   71  --   2.90623555E+02  6.74603491E+01  4.25248139E+00  2.44426195E+01
  39   39   20     Lu   71  --   2.90623555E+02  6.74603491E+01  4.25248139E+00  2.44426195E+01
  40   40   19     Lu   71  --   2.86343540E+02  6.83343616E+01  4.24870397E+00  2.44456074E+01
------------------------------------------------------------------------------------------------
  Sum                            9.32992761E+03  1.71434384E+03 -4.48103776E-11  3.94000000E+02
```

critic2 took 30.5 s, reading the grids included, with 16 threads (AMD EPYC).

| Element | Valence | Mean N | Hirshfeld charge (e) | Bader charge (e) |
| --- | --- | --- | --- | --- |
| Lu | 25 | 24.444 | +0.556 | +2.149 |
| Cr | 14 | 13.659 | +0.341 | +1.286 |
| I | 7 | 7.112 | -0.112 | -0.481 |
| F | 7 | 7.265 | -0.265 | -0.793 |

The nominal charges are oxidation states that were assumed with the composition, and not calculated, so they need not be this structure's. Against them the mean Bader charges are Lu +2.15 for +3 (72%), Cr +1.29 for +3 (43%), I -0.48 for -1 (48%) and F -0.79 for -1 (79%).

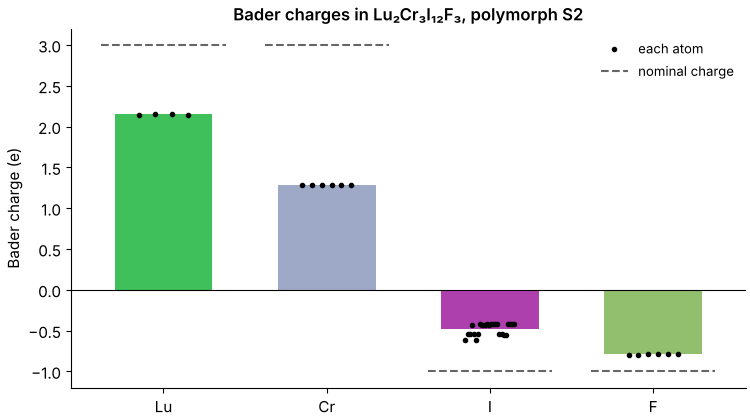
The Bader charge of each atom (dots) and each element's mean (bars), with the assumed nominal charges (dashed).

Neighbours are pairs with no third atom in the sphere that they span, and within 1.2 times either atom's nearest distance, with each distance scaled by the two covalent radii. A contact with under a fifth of the density of the densest one between the same elements is left out, as is one whose line dips twice. Along each pair's straight line the density of all electrons was interpolated, and its least value found. That lies close to the bond critical point of an unbent bond. It is low where closed shells touch, and higher where electrons are shared. Its place divides the distance into two radii.

| Pair | Distance (Å) | In the cell | Least density (e/Å³) | First radius (Å) | Second radius (Å) |
| --- | --- | --- | --- | --- | --- |
| Lu1–F2 | 2.134 | 2 | 0.521 | 1.13 | 1.00 |
| Lu2–F3 | 2.138 | 2 | 0.517 | 1.13 | 1.00 |
| Lu1–F1 | 2.148 | 2 | 0.493 | 1.14 | 1.01 |
| Lu2–F1 | 2.149 | 2 | 0.492 | 1.14 | 1.01 |
| Lu1–F2 | 2.164 | 2 | 0.480 | 1.15 | 1.02 |
| Lu2–F3 | 2.164 | 2 | 0.478 | 1.15 | 1.02 |
| Cr1–I5 | 2.711 | 2 | 0.340 | 1.14 | 1.57 |
| Cr3–I5 | 2.711 | 2 | 0.339 | 1.14 | 1.57 |
| Cr3–I9 | 2.719 | 2 | 0.336 | 1.14 | 1.58 |
| Cr2–I7 | 2.727 | 2 | 0.331 | 1.15 | 1.58 |
| Cr3–I4 | 2.729 | 2 | 0.327 | 1.15 | 1.58 |
| Cr2–I4 | 2.732 | 2 | 0.327 | 1.15 | 1.58 |
| Cr1–I6 | 2.733 | 2 | 0.326 | 1.15 | 1.59 |
| Cr2–I6 | 2.733 | 2 | 0.327 | 1.15 | 1.59 |
| Cr1–I7 | 2.735 | 2 | 0.324 | 1.15 | 1.59 |
| Cr2–I8 | 2.737 | 2 | 0.326 | 1.15 | 1.59 |
| Cr3–I9 | 2.737 | 2 | 0.323 | 1.15 | 1.59 |
| Cr3–I12 | 2.740 | 2 | 0.322 | 1.15 | 1.59 |
| Cr2–I10 | 2.741 | 2 | 0.319 | 1.15 | 1.59 |
| Cr3–I8 | 2.741 | 2 | 0.319 | 1.15 | 1.59 |
| Cr1–I12 | 2.743 | 2 | 0.321 | 1.15 | 1.59 |
| Cr1–I11 | 2.745 | 2 | 0.316 | 1.15 | 1.59 |
| Cr1–I2 | 2.755 | 2 | 0.308 | 1.16 | 1.60 |
| Cr2–I3 | 2.770 | 2 | 0.298 | 1.14 | 1.63 |
| Lu1–I2 | 2.959 | 2 | 0.273 | 1.33 | 1.63 |
| Lu2–I3 | 2.962 | 2 | 0.273 | 1.33 | 1.63 |
| Lu1–I1 | 2.975 | 2 | 0.263 | 1.34 | 1.64 |
| Lu2–I1 | 2.980 | 2 | 0.260 | 1.34 | 1.64 |
| Lu2–I10 | 2.989 | 2 | 0.255 | 1.32 | 1.67 |
| Lu1–I11 | 2.991 | 2 | 0.254 | 1.32 | 1.67 |

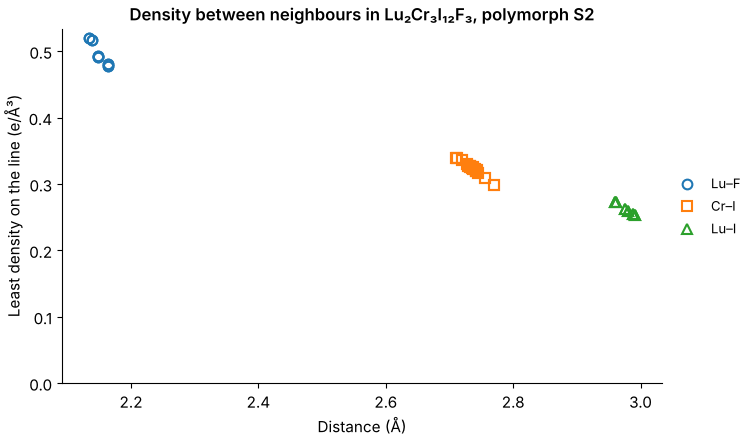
The least electron density on the straight line between each pair of neighbours, against their distance.

This is the density in e/Å³ along the densest contact of each pair of elements, against the share of the way from the first atom to the second.

| Share | Lu–F, 2.13 Å | Cr–I, 2.71 Å | Lu–I, 2.96 Å |
| --- | --- | --- | --- |
| 0.15 | 72.7 | 11 | 17.9 |
| 0.20 | 21.1 | 4.87 | 6.24 |
| 0.25 | 8.97 | 1.9 | 2.62 |
| 0.30 | 4.66 | 0.798 | 1.11 |
| 0.35 | 2.48 | 0.435 | 0.522 |
| 0.40 | 1.34 | 0.344 | 0.312 |
| 0.45 | 0.778 | 0.352 | 0.273 |
| 0.50 | 0.554 | 0.409 | 0.307 |
| 0.55 | 0.53 | 0.508 | 0.391 |
| 0.60 | 0.687 | 0.661 | 0.522 |
| 0.65 | 1.06 | 0.897 | 0.723 |
| 0.70 | 1.77 | 1.37 | 1.06 |
| 0.75 | 3.04 | 2.82 | 1.93 |
| 0.80 | 5.27 | 8.34 | 5.46 |
| 0.85 | 8.71 | 24.9 | 19 |

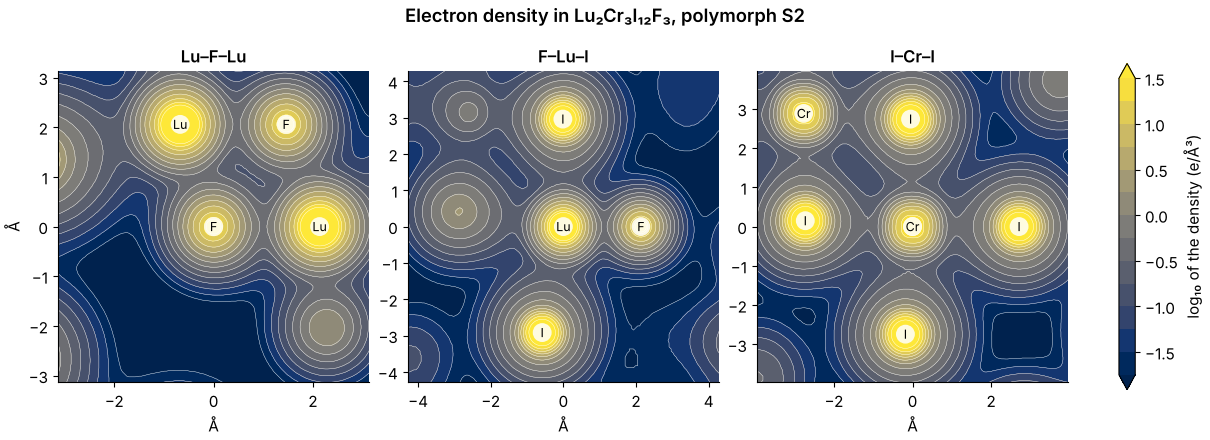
The density of all electrons in planes through Lu–F–Lu, F–Lu–I and I–Cr–I, with contours a quarter of a decade apart. Atoms within 0.35 Å of a plane are labelled.

The electron localisation function, ELF, is near 1 where electrons pair, 0.5 in a uniform gas, and near 0 between closed shells. It was found from the smooth valence orbitals, as the mean of the two spins', on a grid of 64×72×80 points, so it is only qualitative near a nucleus, and means nothing inside the cores. These are its values along the same lines.

| Share | Lu–F | Cr–I | Lu–I |
| --- | --- | --- | --- |
| 0.25 | 0.69 | 0.48 | 0.62 |
| 0.30 | 0.67 | 0.22 | 0.46 |
| 0.35 | 0.58 | 0.12 | 0.26 |
| 0.40 | 0.40 | 0.21 | 0.15 |
| 0.45 | 0.22 | 0.50 | 0.25 |
| 0.50 | 0.13 | 0.76 | 0.56 |
| 0.55 | 0.16 | 0.86 | 0.80 |
| 0.60 | 0.39 | 0.88 | 0.86 |
| 0.65 | 0.67 | 0.88 | 0.88 |
| 0.70 | 0.80 | 0.86 | 0.87 |
| 0.75 | 0.83 | 0.81 | 0.84 |

| Pair | Mean ELF where the density is least |
| --- | --- |
| Lu–F | 0.12 |
| Cr–I | 0.31 |
| Lu–I | 0.23 |

Its maxima above 0.6 that lie over 0.45 Å from every nucleus mark bonding pairs, lone pairs, or the closed outer shell of an anion or a cation. One this close to a heavy atom can lie inside its core. In a void with almost no density the function is unreliable. Those over 0.5 Å beyond the nearest atom's covalent radius aren't listed. This is the highest beside each site.

| Nearest site | ELF | Fractional position | Distance (Å) | Next nearest | Its distance (Å) |
| --- | --- | --- | --- | --- | --- |
| I8 | 0.92 | 0.219 0.806 0.550 | 0.99 | Cr3 | 3.06 |
| I7 | 0.92 | 0.531 0.514 0.338 | 1.05 | Cr1 | 3.15 |
| I9 | 0.92 | 0.734 0.917 0.525 | 0.94 | Cr3 | 3.05 |
| I12 | 0.92 | 0.203 0.375 0.562 | 0.96 | Cr3 | 3.17 |
| I5 | 0.92 | 0.438 0.167 0.262 | 0.97 | Cr1 | 3.03 |
| I6 | 0.92 | 0.938 0.306 0.750 | 1.00 | Cr2 | 3.18 |
| I4 | 0.92 | 0.531 0.056 0.750 | 0.95 | Cr2 | 3.03 |
| I2 | 0.92 | 0.703 0.458 0.950 | 1.01 | Cr1 | 3.10 |
| I3 | 0.92 | 0.328 0.750 0.038 | 0.98 | Cr2 | 3.13 |
| I10 | 0.92 | 0.984 0.028 0.625 | 1.00 | Cr2 | 3.15 |
| I11 | 0.92 | 0.109 0.264 0.362 | 0.96 | Cr1 | 3.16 |
| I1 | 0.91 | 0.766 0.306 0.112 | 0.96 | I2 | 3.32 |
| F2 | 0.85 | 0.109 0.431 0.875 | 0.56 | Lu1 | 2.49 |
| F3 | 0.85 | 0.906 0.944 0.125 | 0.52 | Lu2 | 2.48 |
| F1 | 0.85 | 0.766 0.833 0.975 | 0.55 | Lu2 | 2.40 |
| Cr2 | 0.77 | 0.656 0.236 0.738 | 0.48 | I3 | 2.49 |
| Cr1 | 0.77 | 0.297 0.472 0.275 | 0.49 | I7 | 2.45 |
| Cr3 | 0.77 | 0.453 0.181 0.488 | 0.48 | I9 | 2.45 |
| Lu1 | 0.71 | 0.047 0.417 0.100 | 0.55 | F2 | 1.67 |
| Lu2 | 0.71 | 0.906 0.931 0.962 | 0.55 | F3 | 1.74 |

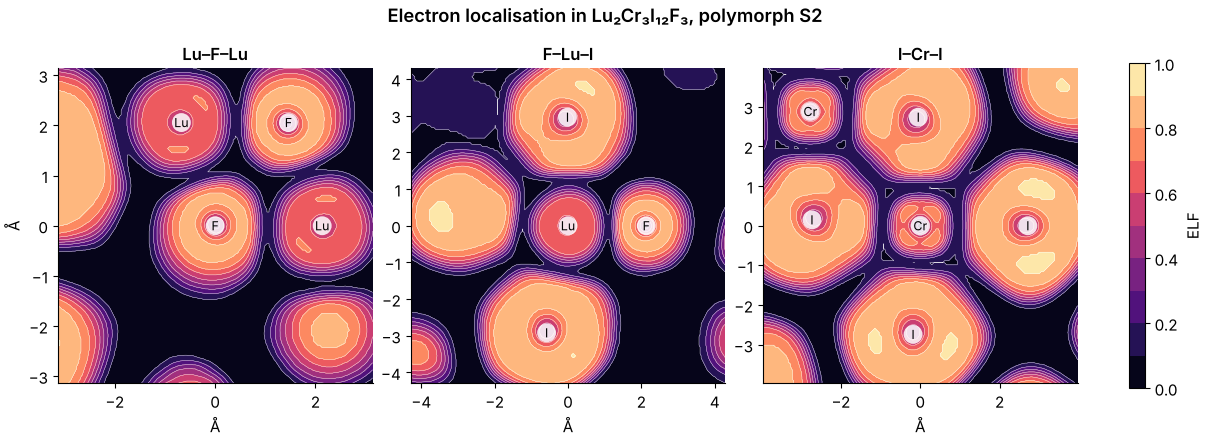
The electron localisation function of the valence electrons in planes through Lu–F–Lu, F–Lu–I and I–Cr–I. Atoms within 0.35 Å of a plane are labelled, and values inside their cores mean nothing. Any specks or ragged edges where the density is low are numerical noise.

VASP averages an electron's electrostatic energy in the smooth density over a small sphere round each nucleus. Between atoms of one element, a lower energy tends to bind the core electrons more tightly. It isn't a core level, which also feels exchange and correlation, and the true shape of the atom's own shells inside its sphere. So calculated core levels can split by more or less. These are VASP's values in eV, with the atoms in order of atomic number.

```
 average (electrostatic) potential at core
       1-120.8877       2-120.8877       3-120.6506       4-120.6603       5-120.6506
       6-120.6603       7-101.5278       8-101.5349       9-101.4896      10-101.4896
      11-101.5349      12-101.5278      13 -97.9018      14 -98.0352      15 -98.0343
      16 -98.1717      17 -98.0352      18 -97.9018      19 -98.0343      20 -98.1791
      21 -98.1519      22 -98.1717      23 -98.1407      24 -98.1519      25 -98.1791
      26 -98.1245      27 -98.1446      28 -98.1446      29 -97.9502      30 -97.9502
      31 -97.9569      32 -97.9569      33 -98.1146      34 -98.1407      35 -98.1146
      36 -98.1245      37 -41.0062      38 -41.0272      39 -41.0272      40 -41.0062
```

| Site | Energy at the core (eV) | Below the element's mean (eV) | Madelung potential of the Bader charges (V) | Of the nominal charges (V) |
| --- | --- | --- | --- | --- |
| Lu1 | -41.006 | -0.01 | -15.14 | -21.29 |
| Lu2 | -41.027 | +0.01 | -15.06 | -21.10 |
| Cr1 | -101.528 | +0.01 | -8.86 | -19.84 |
| Cr2 | -101.535 | +0.02 | -8.77 | -19.62 |
| Cr3 | -101.490 | -0.03 | -8.55 | -19.32 |
| I1 | -97.902 | -0.17 | +5.14 | +6.94 |
| I2 | -98.035 | -0.04 | +4.53 | +8.38 |
| I3 | -98.034 | -0.04 | +4.82 | +8.74 |
| I4 | -98.172 | +0.10 | +4.14 | +10.32 |
| I5 | -98.179 | +0.10 | +3.90 | +9.93 |
| I6 | -98.152 | +0.08 | +3.95 | +9.91 |
| I7 | -98.141 | +0.07 | +3.59 | +9.47 |
| I8 | -98.124 | +0.05 | +3.65 | +9.41 |
| I9 | -98.145 | +0.07 | +3.87 | +9.96 |
| I10 | -97.950 | -0.13 | +4.86 | +8.67 |
| I11 | -97.957 | -0.12 | +4.81 | +8.55 |
| I12 | -98.115 | +0.04 | +3.73 | +9.66 |
| F1 | -120.888 | +0.15 | +12.56 | +16.36 |
| F2 | -120.651 | -0.08 | +11.76 | +15.33 |
| F3 | -120.660 | -0.07 | +11.91 | +15.55 |

The Madelung potentials are Ewald sums over point charges at the other nuclei. A higher one binds electrons more tightly, but it leaves out the atom's own charge and the shapes of its neighbours, so it need not follow small shifts. Their energy, E = ½ Σ qV, is -3.81 eV per atom with the Bader charges and -11.52 with the nominal ones.

## Thermal expansion and heat capacity of polymorph S2

The phonons here are calculated in the learned interatomic potential that was used for the structure search.

A harmonic crystal doesn't expand. A real one does because its frequencies change with strain, so that straining it can lower the phonons' free energy at the cost of some elastic energy. Two routes are taken. The first expands to first order about the static structure, which gives every direction. The second finds the least of the free energy over several volumes, which also gives the bulk modulus against temperature, but it keeps the static shape of the cell at each volume. Neither includes the change of frequency that the phonons' own amplitudes bring.

### Polymorph S2

The structure (P-1, 40 atoms) was taken from DFT and relaxed again in the learned potential, since phonons need a structure at rest in the forces that are used. Its volume went from 34.564 to 33.861 Å³ per atom, a change of −2.0%, and the furthest that an atom moved within the cell was 0.035 Å. The conventional cell is then a = 10.501, b = 11.680 and c = 12.289 Å, with α = 80.2°, β = 75.3° and γ = 68.9°.

The force constants come from moving each of the 40 atoms of the primitive cell by ±0.02 Å along three axes, in a supercell of 1120 atoms whose shortest repeat is 36.1 Å. On a mesh of 8×8×6 wave vectors, which avoids Γ, the frequencies reach 13.70 THz and average 4.18 THz. The lowest is 0.08 THz, so none is imaginary.

The mesh's modes are spread as follows, per atom of the crystal. Each mode is divided among the elements by their shares of its kinetic energy.

| Frequency (THz) | All | F | Cr | I | Lu |
| --- | --- | --- | --- | --- | --- |
| 0.00 to 0.46 | 0.0232 | 0.0006 | 0.0017 | 0.0170 | 0.0039 |
| 0.46 to 0.91 | 0.1691 | 0.0050 | 0.0087 | 0.1223 | 0.0331 |
| 0.91 to 1.37 | 0.2219 | 0.0059 | 0.0075 | 0.1625 | 0.0459 |
| 1.37 to 1.83 | 0.2849 | 0.0035 | 0.0067 | 0.2497 | 0.0251 |
| 1.83 to 2.28 | 0.2642 | 0.0022 | 0.0122 | 0.2365 | 0.0134 |
| 2.28 to 2.74 | 0.1983 | 0.0039 | 0.0108 | 0.1658 | 0.0178 |
| 2.74 to 3.20 | 0.2482 | 0.0094 | 0.0112 | 0.2132 | 0.0144 |
| 3.20 to 3.65 | 0.3557 | 0.0400 | 0.0013 | 0.3028 | 0.0116 |
| 3.65 to 4.11 | 0.2678 | 0.0143 | 0.0005 | 0.2237 | 0.0293 |
| 4.11 to 4.57 | 0.1043 | 0.0408 | 0.0003 | 0.0336 | 0.0295 |
| 4.57 to 5.02 | 0.0436 | 0.0042 | 0.0003 | 0.0085 | 0.0306 |
| 5.02 to 5.48 | 0.0434 | 0.0231 | 0.0008 | 0.0026 | 0.0168 |
| 5.48 to 5.94 | 0.0254 | 0.0167 | 0.0016 | 0.0012 | 0.0059 |
| 6.39 to 6.85 | 0.1655 | 0.0011 | 0.1398 | 0.0233 | 0.0012 |
| 6.85 to 7.31 | 0.1435 | 0.0005 | 0.1235 | 0.0189 | 0.0005 |
| 7.31 to 7.76 | 0.1233 | 0.0002 | 0.1074 | 0.0156 | 0.0002 |
| 7.76 to 8.22 | 0.0177 | 0.0000 | 0.0154 | 0.0023 | 0.0000 |
| 9.13 to 9.59 | 0.0187 | 0.0179 | 0.0000 | 0.0001 | 0.0007 |
| 9.59 to 10.05 | 0.0312 | 0.0280 | 0.0000 | 0.0002 | 0.0030 |
| 10.05 to 10.51 | 0.0313 | 0.0266 | 0.0000 | 0.0000 | 0.0046 |
| 10.51 to 10.96 | 0.0688 | 0.0639 | 0.0000 | 0.0000 | 0.0048 |
| 10.96 to 11.42 | 0.0187 | 0.0172 | 0.0000 | 0.0000 | 0.0015 |
| 11.42 to 11.88 | 0.0116 | 0.0106 | 0.0000 | 0.0000 | 0.0009 |
| 11.88 to 12.33 | 0.0072 | 0.0066 | 0.0000 | 0.0000 | 0.0006 |
| 12.33 to 12.79 | 0.0125 | 0.0115 | 0.0000 | 0.0000 | 0.0010 |
| 12.79 to 13.25 | 0.0500 | 0.0474 | 0.0000 | 0.0000 | 0.0025 |
| 13.25 to 13.70 | 0.0500 | 0.0487 | 0.0000 | 0.0001 | 0.0012 |

#### Heat capacity and entropy

With x = hν/kT, a mode adds k·x²eˣ/(eˣ − 1)² to the heat capacity, k[x/(eˣ − 1) − ln(1 − e⁻ˣ)] to the entropy, and hν/2 + kT ln(1 − e⁻ˣ) to the free energy. These are averaged over the mesh, and given per atom. The mean square frequency is 27.25 THz², which corresponds to a Debye temperature of (h/k)·√(5⟨ν²⟩/3) = 323 K.

| T (K) | Free energy (meV) | Energy (meV) | Entropy (k) | Cv (k) | Cv (J/(g K)) |
| --- | --- | --- | --- | --- | --- |
| 0 | 25.90 | 25.90 | 0.0000 | 0.0000 | 0.0000 |
| 30 | 25.47 | 26.73 | 0.4883 | 0.8160 | 0.0651 |
| 40 | 24.93 | 27.58 | 0.7679 | 1.1343 | 0.0904 |
| 50 | 24.15 | 28.67 | 1.0504 | 1.3979 | 0.1115 |
| 75 | 21.15 | 32.23 | 1.7134 | 1.8668 | 0.1488 |
| 100 | 16.82 | 36.59 | 2.2944 | 2.1658 | 0.1727 |
| 125 | 11.32 | 41.49 | 2.8007 | 2.3674 | 0.1887 |
| 150 | 4.80 | 46.75 | 3.2456 | 2.5084 | 0.2000 |
| 200 | −10.86 | 57.98 | 3.9938 | 2.6841 | 0.2140 |
| 250 | −29.42 | 69.77 | 4.6044 | 2.7829 | 0.2219 |
| 300 | −50.39 | 81.90 | 5.1175 | 2.8428 | 0.2266 |
| 350 | −73.42 | 94.24 | 5.5588 | 2.8814 | 0.2297 |
| 400 | −98.22 | 106.72 | 5.9454 | 2.9076 | 0.2318 |
| 450 | −124.59 | 119.29 | 6.2890 | 2.9260 | 0.2333 |
| 500 | −152.36 | 131.92 | 6.5980 | 2.9395 | 0.2344 |
| 600 | −211.60 | 157.34 | 7.1356 | 2.9575 | 0.2358 |
| 700 | −275.11 | 182.87 | 7.5924 | 2.9685 | 0.2367 |
| 800 | −342.29 | 208.49 | 7.9893 | 2.9757 | 0.2372 |
| 900 | −412.67 | 234.15 | 8.3401 | 2.9807 | 0.2376 |
| 1000 | −485.92 | 259.86 | 8.6544 | 2.9843 | 0.2379 |

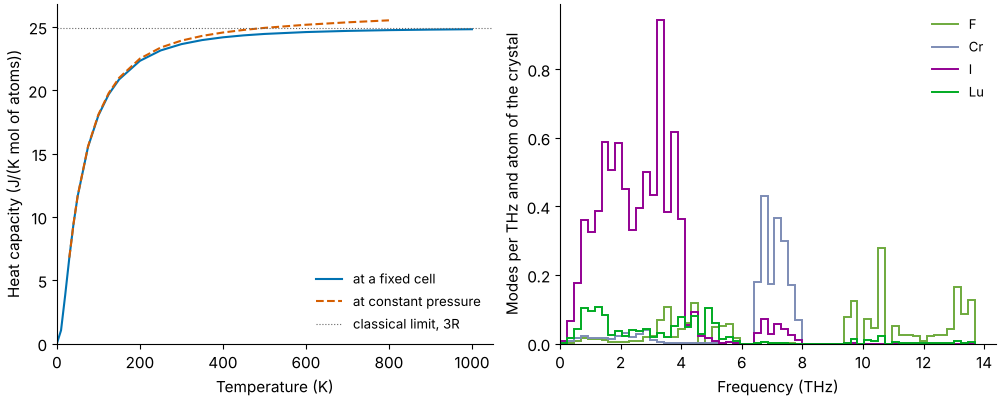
The lattice's heat capacity in S2 (left), and the density of the phonons from which it comes, divided among the elements by their shares of each mode's kinetic energy (right). The curve at constant pressure ends before the strain from warming passes 1.7% in the mean or 3% in one direction.

#### Stiffness

The cell was strained by ±0.6% in each of the six Voigt directions, with shears as engineering strains, and its atoms were relaxed each time. x, y and z are the Cartesian axes in which the conventional cell's unit vectors are a = (1.000, 0.000, 0.000), b = (0.360, 0.933, 0.000), c = (0.255, 0.084, 0.963). Stresses are in GPa, and positive in tension.

| Strain | xx | yy | zz | yz | xz | xy | Energy (meV/atom) | Largest shift (Å) |
| --- | --- | --- | --- | --- | --- | --- | --- | --- |
| +xx | 0.125 | 0.066 | 0.064 | 0.009 | 0.045 | 0.019 | 0.079 | 0.015 |
| −xx | −0.130 | −0.068 | −0.067 | −0.009 | −0.044 | −0.020 | 0.082 | 0.015 |
| +yy | 0.065 | 0.242 | 0.050 | −0.026 | 0.024 | 0.026 | 0.154 | 0.016 |
| −yy | −0.069 | −0.252 | −0.052 | 0.026 | −0.024 | −0.027 | 0.159 | 0.016 |
| +zz | 0.065 | 0.050 | 0.114 | −0.009 | 0.042 | −0.008 | 0.073 | 0.020 |
| −zz | −0.067 | −0.052 | −0.122 | 0.009 | −0.042 | 0.008 | 0.077 | 0.020 |
| +yz | 0.009 | −0.026 | −0.009 | 0.043 | −0.011 | 0.022 | 0.027 | 0.013 |
| −yz | −0.009 | 0.025 | 0.009 | −0.043 | 0.011 | −0.022 | 0.027 | 0.013 |
| +xz | 0.044 | 0.023 | 0.041 | −0.011 | 0.067 | 0.007 | 0.042 | 0.008 |
| −xz | −0.045 | −0.024 | −0.042 | 0.011 | −0.067 | −0.007 | 0.042 | 0.009 |
| +xy | 0.019 | 0.025 | −0.009 | 0.022 | 0.007 | 0.060 | 0.038 | 0.011 |
| −xy | −0.020 | −0.027 | 0.008 | −0.022 | −0.007 | −0.059 | 0.038 | 0.011 |

Each column of the stiffness is the difference between two such stresses over 0.012. So C₁₁ = (0.125 − (−0.130))/0.012 = 21.2 GPa. Making the matrix symmetric and giving it the relaxed structure's symmetry changes no entry by more than 0.1 GPa.

| C (GPa) | xx | yy | zz | yz | xz | xy |
| --- | --- | --- | --- | --- | --- | --- |
| xx | 21.2 | 11.2 | 11.0 | 1.5 | 7.4 | 3.3 |
| yy | 11.2 | 41.1 | 8.5 | −4.3 | 4.0 | 4.4 |
| zz | 11.0 | 8.5 | 19.6 | −1.5 | 6.9 | −1.4 |
| yz | 1.5 | −4.3 | −1.5 | 7.1 | −1.9 | 3.7 |
| xz | 7.4 | 4.0 | 6.9 | −1.9 | 11.1 | 1.1 |
| xy | 3.3 | 4.4 | −1.4 | 3.7 | 1.1 | 9.9 |

Its least eigenvalue is 2.6 GPa, so it resists every strain. Its inverse is the compliance S, and one over the sum of S's upper left nine entries is the static bulk modulus under even pressure, 10.6 GPa.

#### Grüneisen parameters

The force constants were calculated again in each of the twelve strained cells. A mode with eigenvector e and angular frequency ω then has γᵢ = −⟨e|∂D/∂εᵢ|e⟩/(2ω²) = −∂ln ω/∂εᵢ, where D is the dynamical matrix, and its volume parameter is the mean of γ along x, y and z. The optical modes at Γ are these. Modes within 0.005 THz share their mean. No separate long-range electric term is added to the phonons, so the splitting of longitudinal from transverse optical modes is missing at Γ and rough near it.

| Mode | THz | Mostly | γ xx | γ yy | γ zz | γ volume |
| --- | --- | --- | --- | --- | --- | --- |
| 4 | 0.77 | I 68% | 1.76 | 0.59 | 1.78 | 1.38 |
| 5 | 0.78 | I 90% | 1.76 | 0.59 | 1.78 | 1.38 |
| 6 | 0.83 | I 67% | 1.07 | −0.65 | 1.30 | 0.58 |
| 7 | 0.85 | I 78% | 1.62 | 0.27 | 2.30 | 1.40 |
| 8 | 0.92 | I 74% | 1.20 | 1.54 | 1.56 | 1.43 |
| 9 | 0.93 | Lu 47% | 0.69 | 0.04 | −0.21 | 0.17 |
| 10 | 0.96 | I 87% | 0.45 | 2.29 | 1.00 | 1.25 |
| 11 | 1.06 | I 85% | 0.87 | 1.38 | 0.89 | 1.05 |
| 12 | 1.11 | I 57% | 0.48 | −0.44 | 0.71 | 0.25 |
| 13 | 1.18 | I 90% | 0.84 | 1.23 | 0.58 | 0.89 |
| 14 | 1.28 | I 52% | −0.12 | 0.41 | −0.10 | 0.06 |
| 15 | 1.30 | I 67% | 0.60 | −0.02 | 0.52 | 0.37 |
| 16 | 1.33 | I 87% | 1.19 | 0.59 | 2.03 | 1.27 |
| 17 | 1.36 | I 61% | 0.36 | 0.18 | 0.39 | 0.31 |
| 18 | 1.40 | I 95% | 1.02 | 0.42 | 0.89 | 0.78 |
| 19 | 1.44 | I 93% | 1.11 | 2.01 | 0.75 | 1.29 |
| 20 | 1.48 | I 81% | 0.79 | 0.75 | 0.77 | 0.77 |
| 21 | 1.51 | I 94% | 1.39 | 0.32 | 1.66 | 1.12 |
| 22 | 1.57 | I 81% | 0.86 | 1.14 | 0.54 | 0.85 |
| 23 | 1.62 | I 80% | 0.90 | 1.43 | 0.35 | 0.89 |
| 24 | 1.64 | I 93% | 0.89 | 2.72 | 0.95 | 1.52 |
| 25 | 1.69 | I 95% | 1.40 | 1.65 | 1.08 | 1.38 |
| 26 | 1.69 | I 97% | 1.40 | 1.65 | 1.08 | 1.38 |
| 27 | 1.72 | I 92% | 0.92 | 1.15 | 1.74 | 1.27 |
| 28 | 1.85 | I 92% | 0.80 | 1.11 | 0.51 | 0.81 |
| 29 | 1.87 | I 77% | 0.79 | 0.32 | 0.60 | 0.57 |
| 30 | 1.88 | I 94% | 1.50 | 2.12 | 1.25 | 1.62 |
| 31 | 1.91 | I 85% | 0.58 | 1.49 | 0.61 | 0.89 |
| 32 | 1.93 | I 88% | 0.87 | 1.21 | 0.55 | 0.87 |
| 33 | 2.03 | I 88% | 1.10 | 0.86 | 0.58 | 0.84 |
| 34 | 2.05 | I 86% | 0.78 | 1.56 | 1.43 | 1.26 |
| 35 | 2.05 | I 90% | 0.85 | 1.10 | 0.54 | 0.83 |
| 36 | 2.07 | I 91% | 1.13 | 1.19 | 0.84 | 1.06 |
| 37 | 2.15 | I 96% | 1.01 | 1.29 | 0.88 | 1.06 |
| 38 | 2.21 | I 80% | 0.22 | −0.08 | 0.70 | 0.28 |
| 39 | 2.23 | I 95% | 1.15 | 1.58 | 0.56 | 1.10 |
| 40 | 2.38 | I 90% | 0.94 | 0.39 | 0.70 | 0.67 |
| 41 | 2.48 | I 70% | 0.50 | 1.19 | 0.48 | 0.72 |
| 42 | 2.53 | I 88% | 0.45 | 1.27 | 0.27 | 0.66 |
| 43 | 2.54 | I 97% | 0.61 | 0.93 | 0.69 | 0.74 |
| 44 | 2.58 | I 82% | 0.58 | 0.58 | 0.48 | 0.55 |
| 45 | 2.62 | I 92% | 0.62 | 0.35 | 0.59 | 0.52 |
| 46 | 2.69 | I 71% | 0.39 | 0.56 | 0.40 | 0.45 |
| 47 | 2.70 | I 88% | 0.68 | 0.36 | 1.29 | 0.78 |
| 48 | 2.78 | I 90% | 0.35 | 0.92 | 0.13 | 0.47 |
| 49 | 2.89 | I 87% | 0.23 | 0.77 | 0.18 | 0.39 |
| 50 | 2.91 | I 62% | 0.29 | 0.56 | 0.47 | 0.44 |
| 51 | 2.95 | I 79% | 0.73 | 0.49 | 0.51 | 0.58 |
| 52 | 2.96 | I 84% | 0.56 | 0.68 | 0.35 | 0.53 |
| 53 | 2.96 | I 89% | 0.82 | 0.53 | 0.61 | 0.65 |
| 54 | 2.98 | I 86% | 0.40 | 0.41 | 0.75 | 0.52 |
| 55 | 3.13 | I 92% | 0.37 | 0.38 | 0.72 | 0.49 |
| 56 | 3.14 | I 95% | 0.46 | 0.63 | 0.49 | 0.53 |
| 57 | 3.21 | I 98% | 0.29 | 0.78 | 0.19 | 0.42 |
| 58 | 3.22 | I 97% | 0.43 | 0.57 | 0.96 | 0.65 |
| 59 | 3.25 | I 98% | 0.57 | 0.49 | 0.64 | 0.57 |
| 60 | 3.27 | I 99% | 0.32 | 0.97 | 0.35 | 0.55 |
| 61 | 3.34 | I 87% | 0.61 | 0.66 | 0.64 | 0.64 |
| 62 | 3.35 | I 79% | 0.51 | 0.68 | 0.52 | 0.57 |
| 63 | 3.38 | I 69% | 0.58 | 0.24 | 0.73 | 0.52 |
| 64 | 3.40 | I 100% | 0.37 | 0.85 | 0.56 | 0.59 |
| 65 | 3.41 | I 63% | 0.65 | 0.46 | 0.97 | 0.69 |
| 66 | 3.44 | I 86% | 0.68 | 0.79 | 0.50 | 0.66 |
| 67 | 3.44 | I 98% | 0.71 | 1.13 | 0.28 | 0.70 |
| 68 | 3.47 | I 97% | 0.56 | 1.32 | 0.26 | 0.72 |
| 69 | 3.50 | I 59% | 0.66 | 0.36 | 0.48 | 0.50 |
| 70 | 3.53 | I 59% | 0.43 | 0.68 | 0.43 | 0.51 |
| 71 | 3.55 | I 84% | 0.86 | 0.81 | 0.69 | 0.79 |
| 72 | 3.74 | I 81% | 0.65 | 0.69 | 0.80 | 0.72 |
| 73 | 3.75 | I 89% | 0.55 | 0.72 | 0.53 | 0.60 |
| 74 | 3.78 | I 99% | 0.36 | 0.51 | 0.42 | 0.43 |
| 75 | 3.79 | I 95% | 0.51 | 0.68 | 0.44 | 0.54 |
| 76 | 3.84 | I 98% | 0.61 | 0.63 | 0.44 | 0.56 |
| 77 | 3.86 | I 97% | 0.37 | 0.85 | 0.48 | 0.56 |
| 78 | 3.90 | I 75% | 0.56 | 0.58 | 0.59 | 0.58 |
| 79 | 3.92 | I 97% | 0.55 | 0.83 | 0.41 | 0.60 |
| 80 | 3.95 | I 63% | 0.49 | 0.38 | 0.44 | 0.43 |
| 81 | 4.04 | I 56% | 0.98 | 1.06 | 0.50 | 0.85 |
| 82 | 4.11 | I 61% | 0.88 | 1.13 | 0.59 | 0.87 |
| 83 | 4.35 | F 52% | 0.35 | 0.23 | 0.21 | 0.26 |
| 84 | 4.37 | F 53% | −0.07 | 0.02 | −0.02 | −0.02 |
| 85 | 4.47 | F 51% | 0.23 | 0.37 | 0.09 | 0.23 |
| 86 | 4.62 | Lu 57% | 0.85 | 0.70 | 0.39 | 0.64 |
| 87 | 4.82 | Lu 80% | 0.10 | 0.39 | 0.18 | 0.22 |
| 88 | 5.13 | Lu 71% | −0.01 | 0.15 | 0.02 | 0.05 |
| 89 | 5.18 | F 89% | −0.15 | −0.38 | −0.14 | −0.23 |
| 90 | 5.68 | F 66% | −0.09 | −0.07 | −0.05 | −0.07 |
| 91 | 6.50 | Cr 85% | 0.34 | 0.52 | 0.37 | 0.41 |
| 92 | 6.56 | Cr 84% | 0.37 | 0.57 | 0.35 | 0.43 |
| 93 | 6.74 | Cr 85% | 0.32 | 0.63 | 0.39 | 0.45 |
| 94 | 6.75 | Cr 82% | 0.32 | 0.63 | 0.39 | 0.45 |
| 95 | 6.75 | Cr 86% | 0.36 | 0.81 | 0.19 | 0.45 |
| 96 | 6.76 | Cr 85% | 0.41 | 0.71 | 0.28 | 0.47 |
| 97 | 6.82 | Cr 86% | 0.33 | 0.32 | 0.56 | 0.40 |
| 98 | 7.01 | Cr 85% | 0.44 | 0.64 | 0.06 | 0.38 |
| 99 | 7.02 | Cr 87% | 0.38 | 0.40 | 0.42 | 0.40 |
| 100 | 7.09 | Cr 85% | 0.37 | 0.34 | 0.44 | 0.38 |
| 101 | 7.16 | Cr 86% | 0.40 | 0.41 | 0.47 | 0.42 |
| 102 | 7.26 | Cr 88% | 0.33 | 0.75 | 0.21 | 0.43 |
| 103 | 7.31 | Cr 87% | 0.30 | 0.95 | 0.20 | 0.48 |
| 104 | 7.34 | Cr 88% | 0.37 | 0.77 | 0.20 | 0.45 |
| 105 | 7.49 | Cr 87% | 0.30 | 0.75 | 0.15 | 0.40 |
| 106 | 7.52 | Cr 87% | 0.46 | 0.18 | 0.48 | 0.37 |
| 107 | 7.60 | Cr 86% | 0.25 | 0.83 | 0.07 | 0.38 |
| 108 | 7.81 | Cr 87% | 0.34 | 0.58 | 0.26 | 0.39 |
| 109 | 9.51 | F 96% | 0.38 | 0.70 | 0.33 | 0.47 |
| 110 | 9.80 | F 86% | 0.38 | 0.80 | 0.28 | 0.49 |
| 111 | 10.04 | F 87% | 0.22 | 0.81 | 0.13 | 0.39 |
| 112 | 10.53 | F 97% | 0.49 | 0.66 | 0.41 | 0.52 |
| 113 | 10.63 | F 82% | 0.21 | 0.69 | 0.13 | 0.34 |
| 114 | 10.73 | F 98% | 0.38 | 0.82 | 0.42 | 0.54 |
| 115 | 11.00 | F 92% | 0.44 | 0.45 | 0.55 | 0.48 |
| 116 | 12.62 | F 92% | 0.28 | 0.30 | 0.27 | 0.28 |
| 117 | 12.81 | F 93% | 0.18 | 0.69 | 0.16 | 0.35 |
| 118 | 13.17 | F 96% | −0.01 | −0.03 | 0.00 | −0.02 |
| 119 | 13.27 | F 98% | 0.05 | 0.28 | 0.05 | 0.13 |
| 120 | 13.70 | F 97% | 0.20 | 0.78 | 0.16 | 0.38 |

Over the whole mesh, with the branches numbered by frequency at each wave vector:

| Branch | Range (THz) | Mean γ | Its standard deviation | Heat capacity at 300 K (k) | Mostly |
| --- | --- | --- | --- | --- | --- |
| 1 | 0.08 to 0.58 | 1.61 | 0.62 | 0.994 | I 73% |
| 2 | 0.14 to 0.67 | 1.54 | 0.63 | 0.999 | I 73% |
| 3 | 0.18 to 0.73 | 1.59 | 0.63 | 0.999 | I 75% |
| 4 | 0.58 to 0.77 | 1.51 | 0.47 | 0.999 | I 72% |
| 5 | 0.66 to 0.85 | 1.52 | 0.42 | 0.999 | I 71% |
| 6 | 0.73 to 0.88 | 1.40 | 0.40 | 0.999 | I 71% |
| 7 | 0.82 to 0.91 | 1.23 | 0.35 | 0.998 | I 71% |
| 8 | 0.85 to 0.95 | 1.31 | 0.35 | 0.998 | I 73% |
| 9 | 0.89 to 1.00 | 1.27 | 0.37 | 0.998 | I 74% |
| 10 | 0.94 to 1.06 | 1.15 | 0.36 | 0.998 | I 73% |
| 11 | 0.99 to 1.12 | 0.92 | 0.32 | 0.998 | I 71% |
| 12 | 1.04 to 1.19 | 0.71 | 0.31 | 0.997 | I 71% |
| 13 | 1.12 to 1.23 | 0.72 | 0.35 | 0.997 | I 73% |
| 14 | 1.16 to 1.29 | 0.72 | 0.29 | 0.997 | I 74% |
| 15 | 1.23 to 1.34 | 0.65 | 0.28 | 0.997 | I 73% |
| 16 | 1.28 to 1.38 | 0.81 | 0.32 | 0.996 | I 79% |
| 17 | 1.31 to 1.42 | 0.60 | 0.27 | 0.996 | I 74% |
| 18 | 1.38 to 1.46 | 0.81 | 0.27 | 0.996 | I 82% |
| 19 | 1.42 to 1.49 | 0.93 | 0.17 | 0.995 | I 86% |
| 20 | 1.44 to 1.53 | 0.86 | 0.22 | 0.995 | I 82% |
| 21 | 1.49 to 1.55 | 0.85 | 0.22 | 0.995 | I 82% |
| 22 | 1.53 to 1.59 | 0.87 | 0.34 | 0.995 | I 86% |
| 23 | 1.56 to 1.62 | 1.11 | 0.21 | 0.995 | I 89% |
| 24 | 1.59 to 1.65 | 1.17 | 0.21 | 0.994 | I 90% |
| 25 | 1.63 to 1.69 | 1.19 | 0.16 | 0.994 | I 93% |
| 26 | 1.66 to 1.72 | 1.29 | 0.15 | 0.994 | I 94% |
| 27 | 1.68 to 1.79 | 1.21 | 0.17 | 0.994 | I 92% |
| 28 | 1.75 to 1.85 | 1.10 | 0.20 | 0.993 | I 91% |
| 29 | 1.81 to 1.88 | 0.90 | 0.17 | 0.993 | I 89% |
| 30 | 1.84 to 1.91 | 0.98 | 0.17 | 0.993 | I 90% |
| 31 | 1.85 to 1.94 | 1.07 | 0.15 | 0.992 | I 89% |
| 32 | 1.91 to 1.96 | 1.16 | 0.15 | 0.992 | I 92% |
| 33 | 1.94 to 2.03 | 0.97 | 0.13 | 0.992 | I 92% |
| 34 | 1.98 to 2.07 | 0.92 | 0.08 | 0.991 | I 89% |
| 35 | 2.06 to 2.12 | 0.87 | 0.09 | 0.991 | I 91% |
| 36 | 2.08 to 2.14 | 0.87 | 0.12 | 0.991 | I 89% |
| 37 | 2.11 to 2.20 | 0.87 | 0.12 | 0.990 | I 88% |
| 38 | 2.17 to 2.22 | 0.91 | 0.16 | 0.990 | I 89% |
| 39 | 2.22 to 2.35 | 0.68 | 0.20 | 0.989 | I 83% |
| 40 | 2.34 to 2.44 | 0.52 | 0.09 | 0.988 | I 77% |
| 41 | 2.37 to 2.48 | 0.63 | 0.10 | 0.987 | I 82% |
| 42 | 2.45 to 2.52 | 0.74 | 0.05 | 0.987 | I 92% |
| 43 | 2.48 to 2.57 | 0.58 | 0.09 | 0.986 | I 86% |
| 44 | 2.54 to 2.64 | 0.49 | 0.11 | 0.986 | I 81% |
| 45 | 2.60 to 2.68 | 0.58 | 0.21 | 0.985 | I 87% |
| 46 | 2.64 to 2.72 | 0.64 | 0.17 | 0.985 | I 84% |
| 47 | 2.71 to 2.77 | 0.47 | 0.16 | 0.984 | I 83% |
| 48 | 2.75 to 2.82 | 0.50 | 0.12 | 0.984 | I 86% |
| 49 | 2.80 to 2.89 | 0.37 | 0.10 | 0.983 | I 72% |
| 50 | 2.83 to 2.92 | 0.50 | 0.11 | 0.982 | I 86% |
| 51 | 2.91 to 2.98 | 0.55 | 0.12 | 0.982 | I 86% |
| 52 | 2.93 to 2.99 | 0.58 | 0.11 | 0.982 | I 85% |
| 53 | 2.95 to 3.00 | 0.66 | 0.07 | 0.981 | I 86% |
| 54 | 2.97 to 3.01 | 0.56 | 0.11 | 0.981 | I 83% |
| 55 | 3.14 to 3.17 | 0.54 | 0.03 | 0.979 | I 93% |
| 56 | 3.14 to 3.19 | 0.54 | 0.04 | 0.979 | I 94% |
| 57 | 3.18 to 3.22 | 0.51 | 0.04 | 0.978 | I 97% |
| 58 | 3.19 to 3.23 | 0.57 | 0.04 | 0.978 | I 95% |
| 59 | 3.22 to 3.28 | 0.53 | 0.02 | 0.978 | I 97% |
| 60 | 3.26 to 3.31 | 0.56 | 0.03 | 0.977 | I 96% |
| 61 | 3.31 to 3.36 | 0.69 | 0.07 | 0.977 | I 89% |
| 62 | 3.32 to 3.37 | 0.67 | 0.07 | 0.976 | I 86% |
| 63 | 3.33 to 3.38 | 0.62 | 0.07 | 0.976 | I 84% |
| 64 | 3.35 to 3.40 | 0.56 | 0.05 | 0.976 | I 78% |
| 65 | 3.37 to 3.42 | 0.59 | 0.03 | 0.976 | I 88% |
| 66 | 3.39 to 3.44 | 0.60 | 0.05 | 0.975 | I 92% |
| 67 | 3.41 to 3.48 | 0.66 | 0.05 | 0.975 | I 93% |
| 68 | 3.43 to 3.49 | 0.68 | 0.03 | 0.975 | I 93% |
| 69 | 3.48 to 3.50 | 0.50 | 0.05 | 0.974 | I 60% |
| 70 | 3.51 to 3.53 | 0.49 | 0.03 | 0.974 | I 53% |
| 71 | 3.56 to 3.71 | 0.77 | 0.05 | 0.972 | I 75% |
| 72 | 3.70 to 3.76 | 0.64 | 0.10 | 0.971 | I 84% |
| 73 | 3.74 to 3.77 | 0.50 | 0.11 | 0.971 | I 93% |
| 74 | 3.76 to 3.79 | 0.51 | 0.07 | 0.970 | I 93% |
| 75 | 3.78 to 3.79 | 0.59 | 0.11 | 0.970 | I 90% |
| 76 | 3.83 to 3.88 | 0.58 | 0.02 | 0.969 | I 92% |
| 77 | 3.84 to 3.88 | 0.59 | 0.02 | 0.969 | I 92% |
| 78 | 3.90 to 3.93 | 0.59 | 0.02 | 0.968 | I 89% |
| 79 | 3.92 to 3.96 | 0.56 | 0.04 | 0.968 | I 82% |
| 80 | 3.94 to 3.97 | 0.53 | 0.05 | 0.967 | I 78% |
| 81 | 4.04 to 4.10 | 0.81 | 0.03 | 0.965 | I 56% |
| 82 | 4.09 to 4.16 | 0.87 | 0.02 | 0.965 | I 59% |
| 83 | 4.31 to 4.37 | −0.02 | 0.07 | 0.961 | F 58% |
| 84 | 4.32 to 4.39 | 0.09 | 0.13 | 0.961 | F 60% |
| 85 | 4.45 to 4.49 | 0.45 | 0.14 | 0.958 | I 39% |
| 86 | 4.49 to 4.64 | 0.62 | 0.01 | 0.957 | Lu 47% |
| 87 | 4.81 to 4.96 | 0.16 | 0.04 | 0.951 | Lu 77% |
| 88 | 5.00 to 5.13 | 0.05 | 0.02 | 0.947 | Lu 70% |
| 89 | 5.18 to 5.49 | −0.16 | 0.03 | 0.942 | F 77% |
| 90 | 5.51 to 5.84 | −0.07 | 0.02 | 0.935 | F 66% |
| 91 | 6.50 to 6.56 | 0.42 | 0.01 | 0.914 | Cr 84% |
| 92 | 6.54 to 6.63 | 0.43 | 0.00 | 0.913 | Cr 84% |
| 93 | 6.70 to 6.76 | 0.42 | 0.03 | 0.909 | Cr 85% |
| 94 | 6.74 to 6.77 | 0.44 | 0.02 | 0.908 | Cr 85% |
| 95 | 6.75 to 6.80 | 0.45 | 0.03 | 0.908 | Cr 85% |
| 96 | 6.76 to 6.84 | 0.47 | 0.02 | 0.907 | Cr 85% |
| 97 | 6.81 to 6.88 | 0.43 | 0.04 | 0.906 | Cr 84% |
| 98 | 7.01 to 7.09 | 0.40 | 0.01 | 0.901 | Cr 86% |
| 99 | 7.02 to 7.13 | 0.39 | 0.02 | 0.900 | Cr 86% |
| 100 | 7.10 to 7.17 | 0.39 | 0.02 | 0.898 | Cr 86% |
| 101 | 7.15 to 7.22 | 0.41 | 0.02 | 0.897 | Cr 85% |
| 102 | 7.25 to 7.30 | 0.44 | 0.02 | 0.895 | Cr 87% |
| 103 | 7.29 to 7.35 | 0.47 | 0.01 | 0.893 | Cr 87% |
| 104 | 7.34 to 7.39 | 0.42 | 0.02 | 0.892 | Cr 88% |
| 105 | 7.40 to 7.51 | 0.39 | 0.01 | 0.889 | Cr 87% |
| 106 | 7.52 to 7.56 | 0.38 | 0.01 | 0.887 | Cr 87% |
| 107 | 7.57 to 7.63 | 0.39 | 0.01 | 0.885 | Cr 86% |
| 108 | 7.73 to 7.84 | 0.39 | 0.01 | 0.880 | Cr 87% |
| 109 | 9.52 to 9.61 | 0.47 | 0.00 | 0.826 | F 95% |
| 110 | 9.65 to 9.80 | 0.48 | 0.00 | 0.820 | F 89% |
| 111 | 10.05 to 10.37 | 0.36 | 0.02 | 0.805 | F 85% |
| 112 | 10.46 to 10.53 | 0.46 | 0.06 | 0.794 | F 93% |
| 113 | 10.54 to 10.67 | 0.40 | 0.06 | 0.791 | F 87% |
| 114 | 10.68 to 10.72 | 0.55 | 0.01 | 0.788 | F 97% |
| 115 | 11.01 to 11.63 | 0.47 | 0.02 | 0.768 | F 92% |
| 116 | 11.82 to 12.71 | 0.38 | 0.04 | 0.733 | F 92% |
| 117 | 12.85 to 13.12 | 0.13 | 0.11 | 0.705 | F 94% |
| 118 | 13.15 to 13.17 | −0.01 | 0.01 | 0.700 | F 96% |
| 119 | 13.27 to 13.52 | 0.26 | 0.08 | 0.692 | F 98% |
| 120 | 13.56 to 13.70 | 0.38 | 0.00 | 0.682 | F 97% |

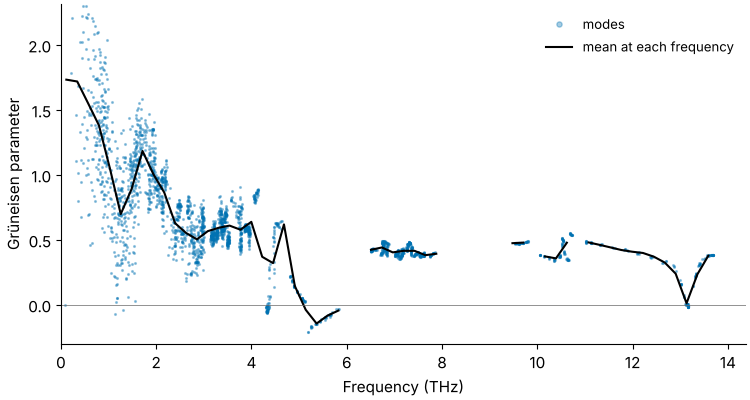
The volume Grüneisen parameters of 2,500 modes of S2 picked at random from the mesh, of which 14 lie outside the plot. A positive one softens as the crystal swells. Modes with a negative one hold 3.2% of the heat capacity at 300 K.

#### Expansion to first order

Warming at a fixed cell builds up a thermal pressure, positive in compression, whose slope with temperature is Σ c·γᵢ/V over the modes, where c is a mode's heat capacity. Letting the cell yield turns that into α = S·Σ c·γ/V. At 300 K, Cv = 2.8428 k per atom and V = 33.861 Å³ per atom, so Cv/V = 1.1591 MPa/K.

| Direction | γ, weighted by heat capacity | Thermal pressure's slope (MPa/K) | α (10⁻⁶/K) |
| --- | --- | --- | --- |
| xx | 0.636 | 0.738 | 22.67 |
| yy | 0.770 | 0.893 | 15.06 |
| zz | 0.609 | 0.706 | 25.12 |
| yz | 0.022 | 0.026 | 12.79 |
| xz | 0.094 | 0.109 | −23.06 |
| xy | 0.016 | 0.018 | −10.81 |

The first three add up to a volume coefficient of 62.9×10⁻⁶/K, and the shears are engineering strains. The tensor's principal values are 11.9, 12.5, 38.5×10⁻⁶/K. Zero-point motion alone swells the static cell by 0.37% in volume. The heat capacity at constant pressure adds T·V·α·C·α, which is 0.0335 k per atom at 300 K.

| T (K) | γ = αBV/Cv | α along a (10⁻⁶/K) | along b | along c | α volume | Volume over the static one (%) | Cp (J/(K mol of atoms)) |
| --- | --- | --- | --- | --- | --- | --- | --- |
| 30 | 1.004 | 12.00 | 3.71 | 9.81 | 31.54 | 0.417 | 6.791 |
| 40 | 0.885 | 14.61 | 5.19 | 12.12 | 38.65 | 0.452 | 9.445 |
| 50 | 0.814 | 16.49 | 6.34 | 13.78 | 43.80 | 0.493 | 11.645 |
| 75 | 0.718 | 19.28 | 8.27 | 16.26 | 51.58 | 0.614 | 15.567 |
| 100 | 0.668 | 20.67 | 9.50 | 17.59 | 55.70 | 0.748 | 18.079 |
| 125 | 0.638 | 21.43 | 10.35 | 18.38 | 58.13 | 0.891 | 19.781 |
| 150 | 0.618 | 21.88 | 10.95 | 18.90 | 59.67 | 1.038 | 20.980 |
| 200 | 0.595 | 22.34 | 11.71 | 19.52 | 61.42 | 1.342 | 22.493 |
| 250 | 0.582 | 22.56 | 12.15 | 19.85 | 62.33 | 1.651 | 23.366 |
| 300 | 0.574 | 22.67 | 12.41 | 20.04 | 62.85 | 1.964 | 23.915 |
| 350 | 0.570 | 22.74 | 12.58 | 20.17 | 63.18 | 2.279 | 24.286 |
| 400 | 0.567 | 22.79 | 12.70 | 20.25 | 63.40 | 2.596 | 24.554 |
| 450 | 0.564 | 22.82 | 12.78 | 20.31 | 63.55 | 2.913 | 24.757 |
| 500 | 0.563 | 22.84 | 12.84 | 20.35 | 63.66 | 3.231 | 24.919 |
| 600 | 0.561 | 22.87 | 12.92 | 20.41 | 63.80 | 3.869 | 25.167 |
| 700 | 0.559 | 22.88 | 12.97 | 20.44 | 63.89 | 4.507 | 25.357 |
| 800 | 0.558 | 22.90 | 13.00 | 20.46 | 63.95 | 5.146 | 25.515 |

Under 30 K the mesh is too coarse for the few modes that count. By 900 K the strain from warming has passed 1.7% in the mean or 3% in one direction, and a theory of first order gives no value.

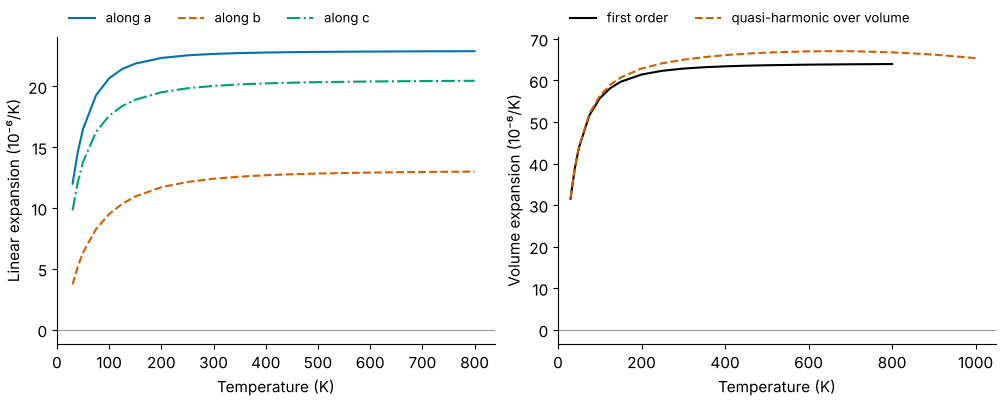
The coefficients of thermal expansion of S2, along the conventional cell's axes to first order (left) and of its volume (right). The first-order curves end before the strain from warming passes 1.7% in the mean or 3% in one direction. The quasi-harmonic curve ends where its least free energy leaves the volumes in the fit, or at 1,000 K.

#### The quasi-harmonic approximation over volume

At each of these volumes the cell's shape and the atoms were relaxed in the static potential, and the phonons were calculated again. Energies are in meV per atom, the static one being measured from the static minimum.

| Change (%) | Volume (Å³/atom) | Static energy | Static pressure (GPa) | Lowest mode (THz) | Mean (THz) | Phonons' free energy at 0 K | 300 K | 600 K | 900 K | In the fit |
| --- | --- | --- | --- | --- | --- | --- | --- | --- | --- | --- |
| −3.5 | 32.675 | 1.53 | 0.439 | 0.09 | 4.228 | 26.23 | −48.77 | −208.42 | −407.91 | yes |
| −2.0 | 33.183 | 0.48 | 0.234 | 0.08 | 4.204 | 26.08 | −49.49 | −209.82 | −410.01 | yes |
| −1.0 | 33.522 | 0.11 | 0.111 | 0.08 | 4.190 | 25.99 | −49.95 | −210.73 | −411.36 | yes |
| 0.0 | 33.861 | 0.00 | 0.000 | 0.08 | 4.176 | 25.90 | −50.39 | −211.60 | −412.67 | yes |
| 1.0 | 34.199 | 0.10 | −0.101 | 0.07 | 4.163 | 25.82 | −50.83 | −212.45 | −413.95 | yes |
| 2.0 | 34.538 | 0.42 | −0.192 | 0.07 | 4.151 | 25.75 | −51.24 | −213.28 | −415.18 | yes |
| 3.5 | 35.046 | 1.22 | −0.311 | 0.06 | 4.134 | 25.65 | −51.83 | −214.43 | −416.89 | yes |
| 5.0 | 35.554 | 2.36 | −0.409 | 0.06 | 4.119 | 25.55 | −52.40 | −215.55 | −418.57 | yes |
| 7.0 | 36.231 | 4.32 | −0.509 | 0.05 | 4.103 | 25.45 | −53.09 | −216.92 | −420.62 | yes |
| 9.5 | 37.077 | 7.23 | −0.587 | 0.04 | 4.088 | 25.36 | −53.80 | −218.31 | −422.69 | yes |

The static energy is fitted by a third-order Birch–Murnaghan curve, which gives the calculated pressures within 0.01 GPa, and the phonons' free energy by a parabola, which misses it at 300 K by at most 0.027 meV per atom. Their sum F is least at the equilibrium volume. There B = V·∂²F/∂V², α = (∂s/∂V)/B with s the entropy, and Cp = Cv + T·V·B·α².

| T (K) | Volume (Å³/atom) | B (GPa) | α volume (10⁻⁶/K) | The same to first order | Cp (J/(K mol of atoms)) |
| --- | --- | --- | --- | --- | --- |
| 0 | 33.9784 | 10.5 | 0.0 | 0.0 | 0.000 |
| 50 | 34.0202 | 10.4 | 44.0 | 43.8 | 11.666 |
| 75 | 34.0609 | 10.3 | 52.0 | 51.6 | 15.585 |
| 100 | 34.1071 | 10.2 | 56.3 | 55.7 | 18.093 |
| 125 | 34.1566 | 10.1 | 58.9 | 58.1 | 19.792 |
| 150 | 34.2073 | 10.0 | 60.7 | 59.7 | 20.986 |
| 200 | 34.3140 | 9.8 | 62.9 | 61.4 | 22.491 |
| 250 | 34.4229 | 9.6 | 64.1 | 62.3 | 23.356 |
| 300 | 34.5341 | 9.5 | 65.0 | 62.9 | 23.896 |
| 350 | 34.6474 | 9.3 | 65.6 | 63.2 | 24.258 |
| 400 | 34.7619 | 9.1 | 66.1 | 63.4 | 24.515 |
| 450 | 34.8763 | 9.0 | 66.4 | 63.5 | 24.708 |
| 500 | 34.9930 | 8.8 | 66.7 | 63.7 | 24.858 |
| 600 | 35.2285 | 8.5 | 67.0 | 63.8 | 25.079 |
| 700 | 35.4651 | 8.2 | 67.0 | 63.9 | 25.237 |
| 800 | 35.7028 | 8.0 | 66.8 | 63.9 | 25.355 |
| 900 | 35.9416 | 7.8 | 66.2 | none | 25.447 |
| 1000 | 36.1782 | 7.6 | 65.4 | none | 25.518 |

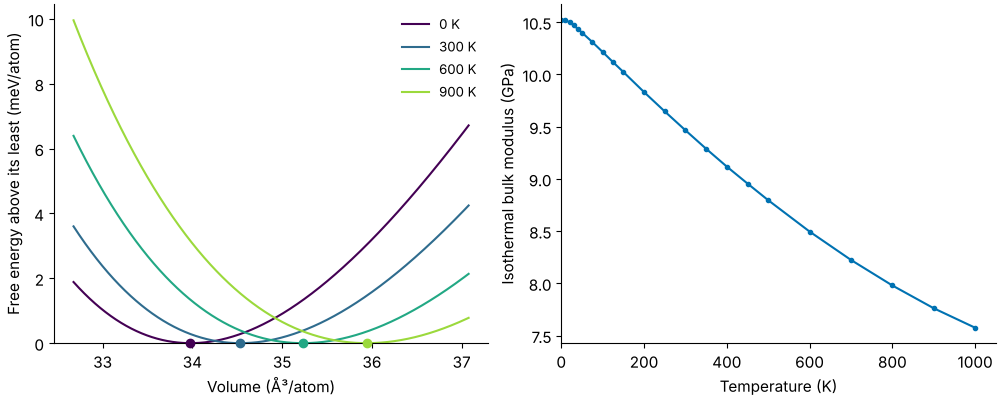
The fitted quasi-harmonic free energy of S2 against volume, each curve measured from its own lowest value, with a dot on each minimum that lies inside the range (left). The bulk modulus is the curvature at the minimum (right).

#### Error bars

The first-order calculation was repeated with a supercell of 560 atoms, a mesh of 6×6×4 and strains of ±1.0%. Its lowest mode is 0.10 THz. At 300 K the two runs give the following.

| Run | α along a (10⁻⁶/K) | along b | along c | α volume | γ = αBV/Cv | Static B (GPa) | Cp (J/(K mol of atoms)) | Entropy (J/(K mol of atoms)) |
| --- | --- | --- | --- | --- | --- | --- | --- | --- |
| Main | 22.67 | 12.41 | 20.04 | 62.85 | 0.57 | 10.60 | 23.92 | 42.55 |
| Repeated | 22.57 | 12.35 | 20.23 | 62.95 | 0.58 | 10.63 | 23.92 | 42.55 |

The fit over volume was repeated without an outer volume.

| Fit | B (GPa) | α volume (10⁻⁶/K) |
| --- | --- | --- |
| All volumes | 9.46 | 64.99 |
| Without the smallest | 9.56 | 64.64 |
| Without the largest | 9.41 | 65.70 |

| Value | Source | Arithmetic | Change |
| --- | --- | --- | --- |
| Volume expansion, first order (10⁻⁶/K) | supercell, mesh and strain | 62.95 − 62.85 | 0.10 |
| Volume expansion, first order (10⁻⁶/K) | the two theories | 64.99 − 62.85 | 2.14 |
| Volume expansion, quasi-harmonic over volume (10⁻⁶/K) | the two theories | 62.85 − 64.99 | −2.14 |
| Volume expansion, quasi-harmonic over volume (10⁻⁶/K) | the fit's range | 65.70 − 64.99 | 0.71 |
| Grüneisen parameter, αBV/Cv | supercell, mesh and strain | 0.58 − 0.57 | 0.01 |
| Grüneisen parameter, αBV/Cv | the two theories | 2.14 × 0.0091, which is BV/Cv in 10⁶ K | 0.02 |
| Cp (J/(K mol of atoms)) | supercell, mesh and strain | 23.92 − 23.92 | 0.00 |
| Cp (J/(K mol of atoms)) | the expansion's bar | 2 × 2.14/62.85 × 0.28, which is Cp − Cv | 0.02 |
| Vibrational entropy (J/(K mol of atoms)) | supercell, mesh and strain | 42.55 − 42.55 | 0.00 |
| Static bulk modulus (GPa) | supercell, mesh and strain | 10.63 − 10.60 | 0.03 |
| Bulk modulus, quasi-harmonic over volume (GPa) | the fit's range | 9.56 − 9.46 | 0.10 |

A value's bar is the root of the sum of the squares of its changes, and at least one in the last place that is printed.

### The polymorph's values

| At 300 K | Value | Error bar | The bar covers |
| --- | --- | --- | --- |
| Volume expansion, first order (10⁻⁶/K) | 62.9 | ±2.1 | supercell, mesh and strain; the two theories |
| Volume expansion, quasi-harmonic over volume (10⁻⁶/K) | 65.0 | ±2.3 | the two theories; the fit's range |
| Grüneisen parameter, αBV/Cv | 0.57 | ±0.02 | supercell, mesh and strain; the two theories |
| Cp (J/(K mol of atoms)) | 23.92 | ±0.02 | supercell, mesh and strain; the expansion's bar |
| Vibrational entropy (J/(K mol of atoms)) | 42.55 | ±0.01 | supercell, mesh and strain |
| Static bulk modulus (GPa) | 10.6 | ±0.1 | supercell, mesh and strain |
| Bulk modulus, quasi-harmonic over volume (GPa) | 9.5 | ±0.1 | the fit's range |
| Cp (J/(g K)) | 0.229 | ±0.001 | supercell, mesh and strain; the expansion's bar |
| Debye temperature of the hot limit, from the mean square frequency (K) | 323 | not calculated | nothing |

The linear expansion of S2 at 300 K, to first order and in 10⁻⁶/K, is:

| Run | Along a | Along b | Along c | Least principal value | Middle | Greatest |
| --- | --- | --- | --- | --- | --- | --- |
| Main | 22.7 | 12.4 | 20.0 | 11.9 | 12.5 | 38.5 |
| Repeated with other settings | 22.6 | 12.4 | 20.2 | 11.9 | 12.4 | 38.6 |

No bar covers anharmonicity beyond the quasi-harmonic level or the functional's error. The potential has no spins, so magnetic order, its heat capacity and its coupling to the lattice are left out. No separate long-range electric term is added to the phonons, so the splitting of longitudinal from transverse optical modes is missing at Γ and rough near it. Values above room temperature assume that the phase survives.

## Thermal conductivity of the lattice of polymorph S2

The phonons here are calculated in the learned interatomic potential that was used for the structure search.

Phonons carry heat in two ways. Each mode travels as a particle until it is scattered, which gives κ = Σ c·v·v·τ/V from its heat capacity c, group velocity v and lifetime τ. Where branches lie closer together than their widths, heat also passes between them like a wave. That second part, the coherence, comes from the terms of the Green–Kubo formula that join two different branches at one wave vector, each weighted by a Lorentzian of their difference in frequency with the sum of their widths. It is negligible in simple crystals, but its share grows with temperature, and it can dominate in large or soft cells. Both need the modes' widths, and so the cubic part of the energy.

### Polymorph S2

The structure (40 atoms in the primitive cell) is at rest in the potential, and its harmonic constants come from a supercell of 1120 atoms.

#### How anharmonic it is

Six supercells were drawn at each temperature from the harmonic phonons' own distribution of displacements, with zero-point motion and without modes under 0.3 THz. The measure is the rms of the force that the harmonic constants miss, over the rms of the whole force. The test's supercell is smaller than the phonons', and has harmonic constants of its own. Perturbation theory is taken here to be rough where that passes 0.4.

| T (K) | All atoms | F | Cr | I | Lu |
| --- | --- | --- | --- | --- | --- |
| 100 | 0.166 | 0.188 | 0.119 | 0.146 | 0.197 |
| 300 | 0.248 | 0.308 | 0.183 | 0.220 | 0.282 |
| 600 | 0.322 | 0.348 | 0.311 | 0.311 | 0.335 |

#### Third-order force constants

Each atom of the primitive cell was moved by ±0.03 Å along each axis, together with each atom within 6.58 Å of it, in a supercell of 120 atoms. That took 46,368 supercells. From the force F on a third atom, Φ = −[F(+,+) − F(+,−) − F(−,+) + F(−,−)]/(4h²), where h is the step. The constants were kept for the 19,840 ordered sets of three atoms, the first in the primitive cell, that all lie within that range of one another. They should not depend on the order of the three, and averaging over the orders changed them by 0.37%. They should also sum to zero over any one atom, since moving the whole crystal costs nothing. The cut-off breaks that rule slightly, and restoring it changed them by 0.63%.

#### Widths

A mode decays into two others, or merges with one, at a rate given by the golden rule, and its width is that rate over 2π. The sum runs over a mesh of 100 wave vectors, of which 51 are distinct, with tetrahedra for the conservation of energy. Natural isotopes add a width that doesn't depend on temperature. Widths here are full widths in THz, and a lifetime is τ = 1/(2π × width). These are the optical modes at Γ. The rule fails for a mode that is wider than its frequency, and overstates the isotopes' width in a flat branch. No separate long-range electric term is added to the phonons, so the splitting of longitudinal from transverse optical modes is missing at Γ and rough near it.

| Mode | THz | Width at 100 K | 300 K | 600 K | From isotopes | Lifetime at 300 K (ps) |
| --- | --- | --- | --- | --- | --- | --- |
| 4 | 0.77 | 0.0035 | 0.0111 | 0.0223 | 0.0000 | 14.4 |
| 5 | 0.78 | 0.0048 | 0.0152 | 0.0305 | 0.0000 | 10.5 |
| 6 | 0.83 | 0.0047 | 0.0148 | 0.0297 | 0.0000 | 10.8 |
| 7 | 0.85 | 0.0041 | 0.0132 | 0.0265 | 0.0000 | 12.1 |
| 8 | 0.92 | 0.0051 | 0.0158 | 0.0318 | 0.0000 | 10.1 |
| 9 | 0.93 | 0.0026 | 0.0085 | 0.0172 | 0.0000 | 18.7 |
| 10 | 0.96 | 0.0051 | 0.0162 | 0.0326 | 0.0000 | 9.83 |
| 11 | 1.06 | 0.0046 | 0.0145 | 0.0293 | 0.0000 | 11.0 |
| 12 | 1.11 | 0.0044 | 0.0139 | 0.0279 | 0.0000 | 11.5 |
| 13 | 1.18 | 0.0042 | 0.0135 | 0.0273 | 0.0000 | 11.8 |
| 14 | 1.28 | 0.0036 | 0.0114 | 0.0231 | 0.0000 | 13.9 |
| 15 | 1.30 | 0.0051 | 0.0165 | 0.0333 | 0.0000 | 9.64 |
| 16 | 1.33 | 0.0090 | 0.0281 | 0.0565 | 0.0000 | 5.65 |
| 17 | 1.36 | 0.0047 | 0.0152 | 0.0306 | 0.0000 | 10.5 |
| 18 | 1.40 | 0.0070 | 0.0222 | 0.0445 | 0.0000 | 7.18 |
| 19 | 1.44 | 0.0071 | 0.0222 | 0.0446 | 0.0000 | 7.16 |
| 20 | 1.48 | 0.0058 | 0.0185 | 0.0373 | 0.0000 | 8.59 |
| 21 | 1.51 | 0.0091 | 0.0290 | 0.0584 | 0.0000 | 5.49 |
| 22 | 1.57 | 0.0064 | 0.0205 | 0.0413 | 0.0000 | 7.77 |
| 23 | 1.62 | 0.0082 | 0.0261 | 0.0527 | 0.0000 | 6.09 |
| 24 | 1.64 | 0.0092 | 0.0291 | 0.0585 | 0.0000 | 5.47 |
| 25 | 1.69 | 0.0136 | 0.0425 | 0.0855 | 0.0000 | 3.74 |
| 26 | 1.69 | 0.0066 | 0.0205 | 0.0411 | 0.0000 | 7.77 |
| 27 | 1.72 | 0.0111 | 0.0345 | 0.0693 | 0.0000 | 4.61 |
| 28 | 1.85 | 0.0064 | 0.0200 | 0.0402 | 0.0000 | 7.94 |
| 29 | 1.87 | 0.0069 | 0.0225 | 0.0456 | 0.0000 | 7.07 |
| 30 | 1.88 | 0.0090 | 0.0286 | 0.0574 | 0.0000 | 5.57 |
| 31 | 1.91 | 0.0091 | 0.0283 | 0.0567 | 0.0000 | 5.63 |
| 32 | 1.93 | 0.0079 | 0.0248 | 0.0499 | 0.0000 | 6.41 |
| 33 | 2.03 | 0.0093 | 0.0292 | 0.0587 | 0.0000 | 5.45 |
| 34 | 2.05 | 0.0130 | 0.0403 | 0.0810 | 0.0000 | 3.95 |
| 35 | 2.05 | 0.0073 | 0.0225 | 0.0452 | 0.0000 | 7.06 |
| 36 | 2.07 | 0.0090 | 0.0277 | 0.0556 | 0.0000 | 5.74 |
| 37 | 2.15 | 0.0074 | 0.0228 | 0.0458 | 0.0000 | 6.97 |
| 38 | 2.21 | 0.0085 | 0.0263 | 0.0528 | 0.0000 | 6.05 |
| 39 | 2.23 | 0.0099 | 0.0303 | 0.0606 | 0.0000 | 5.26 |
| 40 | 2.38 | 0.0141 | 0.0426 | 0.0853 | 0.0000 | 3.73 |
| 41 | 2.48 | 0.0124 | 0.0381 | 0.0765 | 0.0000 | 4.18 |
| 42 | 2.53 | 0.0082 | 0.0251 | 0.0503 | 0.0000 | 6.34 |
| 43 | 2.54 | 0.0119 | 0.0365 | 0.0732 | 0.0000 | 4.36 |
| 44 | 2.58 | 0.0127 | 0.0390 | 0.0784 | 0.0000 | 4.08 |
| 45 | 2.62 | 0.0094 | 0.0307 | 0.0620 | 0.0000 | 5.19 |
| 46 | 2.69 | 0.0126 | 0.0382 | 0.0765 | 0.0000 | 4.17 |
| 47 | 2.70 | 0.0098 | 0.0304 | 0.0610 | 0.0000 | 5.23 |
| 48 | 2.78 | 0.0088 | 0.0272 | 0.0547 | 0.0000 | 5.84 |
| 49 | 2.89 | 0.0102 | 0.0321 | 0.0646 | 0.0000 | 4.96 |
| 50 | 2.91 | 0.0093 | 0.0297 | 0.0599 | 0.0000 | 5.36 |
| 51 | 2.95 | 0.0126 | 0.0387 | 0.0775 | 0.0000 | 4.11 |
| 52 | 2.96 | 0.0113 | 0.0365 | 0.0737 | 0.0000 | 4.35 |
| 53 | 2.96 | 0.0162 | 0.0511 | 0.1029 | 0.0000 | 3.11 |
| 54 | 2.98 | 0.0137 | 0.0453 | 0.0916 | 0.0000 | 3.51 |
| 55 | 3.13 | 0.0099 | 0.0317 | 0.0641 | 0.0000 | 5.01 |
| 56 | 3.14 | 0.0106 | 0.0354 | 0.0717 | 0.0000 | 4.50 |
| 57 | 3.21 | 0.0077 | 0.0246 | 0.0496 | 0.0000 | 6.47 |
| 58 | 3.22 | 0.0134 | 0.0411 | 0.0825 | 0.0000 | 3.87 |
| 59 | 3.25 | 0.0122 | 0.0382 | 0.0768 | 0.0000 | 4.17 |
| 60 | 3.27 | 0.0099 | 0.0311 | 0.0625 | 0.0000 | 5.12 |
| 61 | 3.34 | 0.0154 | 0.0478 | 0.0961 | 0.0000 | 3.33 |
| 62 | 3.35 | 0.0148 | 0.0470 | 0.0946 | 0.0000 | 3.39 |
| 63 | 3.38 | 0.0155 | 0.0495 | 0.0998 | 0.0000 | 3.21 |
| 64 | 3.40 | 0.0091 | 0.0293 | 0.0590 | 0.0000 | 5.44 |
| 65 | 3.41 | 0.0164 | 0.0534 | 0.1079 | 0.0000 | 2.98 |
| 66 | 3.44 | 0.0130 | 0.0395 | 0.0793 | 0.0000 | 4.03 |
| 67 | 3.44 | 0.0090 | 0.0281 | 0.0565 | 0.0000 | 5.66 |
| 68 | 3.47 | 0.0123 | 0.0373 | 0.0748 | 0.0000 | 4.26 |
| 69 | 3.50 | 0.0100 | 0.0330 | 0.0668 | 0.0000 | 4.82 |
| 70 | 3.53 | 0.0121 | 0.0390 | 0.0788 | 0.0000 | 4.08 |
| 71 | 3.55 | 0.0235 | 0.0758 | 0.1529 | 0.0000 | 2.10 |
| 72 | 3.74 | 0.0122 | 0.0385 | 0.0774 | 0.0000 | 4.14 |
| 73 | 3.75 | 0.0140 | 0.0441 | 0.0887 | 0.0000 | 3.61 |
| 74 | 3.78 | 0.0106 | 0.0352 | 0.0713 | 0.0000 | 4.52 |
| 75 | 3.79 | 0.0138 | 0.0444 | 0.0896 | 0.0000 | 3.59 |
| 76 | 3.84 | 0.0150 | 0.0487 | 0.0984 | 0.0000 | 3.27 |
| 77 | 3.86 | 0.0162 | 0.0527 | 0.1065 | 0.0000 | 3.02 |
| 78 | 3.90 | 0.0149 | 0.0442 | 0.0885 | 0.0000 | 3.60 |
| 79 | 3.92 | 0.0248 | 0.0776 | 0.1561 | 0.0000 | 2.05 |
| 80 | 3.95 | 0.0138 | 0.0420 | 0.0843 | 0.0000 | 3.79 |
| 81 | 4.04 | 0.0139 | 0.0429 | 0.0862 | 0.0000 | 3.71 |
| 82 | 4.11 | 0.0186 | 0.0552 | 0.1104 | 0.0000 | 2.88 |
| 83 | 4.35 | 0.0104 | 0.0306 | 0.0612 | 0.0000 | 5.20 |
| 84 | 4.37 | 0.0104 | 0.0305 | 0.0609 | 0.0000 | 5.22 |
| 85 | 4.47 | 0.0283 | 0.1093 | 0.2265 | 0.0000 | 1.46 |
| 86 | 4.62 | 0.0280 | 0.0800 | 0.1592 | 0.0000 | 1.99 |
| 87 | 4.82 | 0.0151 | 0.0439 | 0.0876 | 0.0001 | 3.62 |
| 88 | 5.13 | 0.0415 | 0.1805 | 0.3783 | 0.0000 | 0.882 |
| 89 | 5.18 | 0.0106 | 0.0307 | 0.0612 | 0.0000 | 5.19 |
| 90 | 5.68 | 0.0130 | 0.0431 | 0.0877 | 0.0000 | 3.69 |
| 91 | 6.50 | 0.0285 | 0.0784 | 0.1554 | 0.0000 | 2.03 |
| 92 | 6.56 | 0.0449 | 0.1216 | 0.2408 | 0.0245 | 1.09 |
| 93 | 6.74 | 0.0375 | 0.1005 | 0.1987 | 0.0411 | 1.12 |
| 94 | 6.75 | 0.0256 | 0.0718 | 0.1430 | 0.0238 | 1.66 |
| 95 | 6.75 | 0.0262 | 0.0701 | 0.1385 | 0.0176 | 1.82 |
| 96 | 6.76 | 0.0229 | 0.0624 | 0.1237 | 0.0617 | 1.28 |
| 97 | 6.82 | 0.0248 | 0.0653 | 0.1289 | 0.0051 | 2.26 |
| 98 | 7.01 | 0.0101 | 0.0292 | 0.0584 | 0.0177 | 3.39 |
| 99 | 7.02 | 0.0154 | 0.0408 | 0.0806 | 0.0173 | 2.74 |
| 100 | 7.09 | 0.0163 | 0.0434 | 0.0859 | 0.0069 | 3.16 |
| 101 | 7.16 | 0.0204 | 0.0548 | 0.1085 | 0.0316 | 1.84 |
| 102 | 7.26 | 0.0114 | 0.0305 | 0.0602 | 0.0421 | 2.19 |
| 103 | 7.31 | 0.0115 | 0.0307 | 0.0608 | 0.0512 | 1.94 |
| 104 | 7.34 | 0.0144 | 0.0382 | 0.0754 | 0.0228 | 2.61 |
| 105 | 7.49 | 0.0105 | 0.0294 | 0.0584 | 0.0271 | 2.82 |
| 106 | 7.52 | 0.0069 | 0.0188 | 0.0372 | 0.0000 | 8.47 |
| 107 | 7.60 | 0.0113 | 0.0308 | 0.0609 | 0.0530 | 1.90 |
| 108 | 7.81 | 0.0125 | 0.0343 | 0.0680 | 0.0186 | 3.01 |
| 109 | 9.51 | 0.2257 | 0.5380 | 1.0492 | 0.0000 | 0.296 |
| 110 | 9.80 | 0.0223 | 0.0622 | 0.1240 | 0.0000 | 2.56 |
| 111 | 10.04 | 0.0395 | 0.1163 | 0.2335 | 0.0000 | 1.37 |
| 112 | 10.53 | 0.0224 | 0.0770 | 0.1574 | 0.0000 | 2.07 |
| 113 | 10.63 | 0.0197 | 0.0506 | 0.0995 | 0.0000 | 3.15 |
| 114 | 10.73 | 0.0153 | 0.0565 | 0.1164 | 0.0000 | 2.82 |
| 115 | 11.00 | 0.1320 | 0.3546 | 0.7001 | 0.0000 | 0.449 |
| 116 | 12.62 | 0.0346 | 0.0884 | 0.1732 | 0.0000 | 1.80 |
| 117 | 12.81 | 0.0468 | 0.1267 | 0.2505 | 0.0000 | 1.26 |
| 118 | 13.17 | 0.0257 | 0.0587 | 0.1130 | 0.0000 | 2.71 |
| 119 | 13.27 | 0.0487 | 0.1132 | 0.2185 | 0.0000 | 1.41 |
| 120 | 13.70 | 0.0195 | 0.0448 | 0.0864 | 0.0000 | 3.55 |

Over the whole mesh at 300 K, with the branches numbered by frequency and the means weighted by heat capacity:

| Branch | Mean THz | Heat capacity (kJ/(m³ K)) | Mean speed (km/s) | Mean width (THz) | Particle conductivity (mW/(m K)) |
| --- | --- | --- | --- | --- | --- |
| 1 | 0.41 | 10.1 | 0.829 | 0.0066 | 94.6 |
| 2 | 0.51 | 10.1 | 0.931 | 0.0072 | 111.2 |
| 3 | 0.62 | 10.1 | 0.946 | 0.0090 | 121.5 |
| 4 | 0.71 | 10.2 | 0.619 | 0.0107 | 31.3 |
| 5 | 0.77 | 10.2 | 0.438 | 0.0121 | 19.2 |
| 6 | 0.82 | 10.2 | 0.448 | 0.0127 | 13.1 |
| 7 | 0.86 | 10.2 | 0.330 | 0.0135 | 5.6 |
| 8 | 0.91 | 10.2 | 0.324 | 0.0143 | 5.9 |
| 9 | 0.95 | 10.2 | 0.346 | 0.0155 | 7.2 |
| 10 | 0.99 | 10.2 | 0.527 | 0.0157 | 16.6 |
| 11 | 1.06 | 10.2 | 0.512 | 0.0158 | 15.6 |
| 12 | 1.13 | 10.2 | 0.458 | 0.0152 | 11.0 |
| 13 | 1.18 | 10.2 | 0.446 | 0.0155 | 11.2 |
| 14 | 1.23 | 10.2 | 0.349 | 0.0170 | 6.5 |
| 15 | 1.28 | 10.2 | 0.390 | 0.0180 | 6.9 |
| 16 | 1.33 | 10.2 | 0.357 | 0.0193 | 5.8 |
| 17 | 1.36 | 10.2 | 0.438 | 0.0191 | 6.7 |
| 18 | 1.42 | 10.2 | 0.311 | 0.0212 | 3.3 |
| 19 | 1.46 | 10.1 | 0.231 | 0.0224 | 1.8 |
| 20 | 1.49 | 10.1 | 0.263 | 0.0235 | 2.1 |
| 21 | 1.52 | 10.1 | 0.189 | 0.0240 | 1.0 |
| 22 | 1.56 | 10.1 | 0.179 | 0.0223 | 1.0 |
| 23 | 1.58 | 10.1 | 0.189 | 0.0256 | 1.0 |
| 24 | 1.62 | 10.1 | 0.188 | 0.0256 | 1.0 |
| 25 | 1.66 | 10.1 | 0.175 | 0.0299 | 0.7 |
| 26 | 1.69 | 10.1 | 0.192 | 0.0311 | 0.8 |
| 27 | 1.74 | 10.1 | 0.256 | 0.0299 | 1.5 |
| 28 | 1.80 | 10.1 | 0.310 | 0.0250 | 2.4 |
| 29 | 1.85 | 10.1 | 0.181 | 0.0228 | 1.1 |
| 30 | 1.87 | 10.1 | 0.185 | 0.0233 | 1.1 |
| 31 | 1.90 | 10.1 | 0.241 | 0.0272 | 1.6 |
| 32 | 1.94 | 10.1 | 0.139 | 0.0322 | 0.5 |
| 33 | 1.98 | 10.1 | 0.248 | 0.0274 | 1.6 |
| 34 | 2.03 | 10.1 | 0.271 | 0.0264 | 1.9 |
| 35 | 2.09 | 10.1 | 0.155 | 0.0268 | 0.6 |
| 36 | 2.11 | 10.1 | 0.176 | 0.0287 | 0.9 |
| 37 | 2.15 | 10.1 | 0.204 | 0.0281 | 1.1 |
| 38 | 2.19 | 10.1 | 0.150 | 0.0302 | 0.5 |
| 39 | 2.28 | 10.1 | 0.344 | 0.0284 | 2.9 |
| 40 | 2.39 | 10.1 | 0.258 | 0.0326 | 1.5 |
| 41 | 2.43 | 10.1 | 0.256 | 0.0367 | 1.1 |
| 42 | 2.48 | 10.1 | 0.225 | 0.0361 | 0.9 |
| 43 | 2.53 | 10.1 | 0.236 | 0.0353 | 1.1 |
| 44 | 2.59 | 10.0 | 0.278 | 0.0362 | 1.6 |
| 45 | 2.65 | 10.0 | 0.234 | 0.0348 | 1.6 |
| 46 | 2.68 | 10.0 | 0.202 | 0.0330 | 0.9 |
| 47 | 2.75 | 10.0 | 0.375 | 0.0318 | 3.4 |
| 48 | 2.78 | 10.0 | 0.298 | 0.0349 | 1.6 |
| 49 | 2.84 | 10.0 | 0.251 | 0.0340 | 1.3 |
| 50 | 2.88 | 10.0 | 0.208 | 0.0393 | 0.7 |
| 51 | 2.94 | 10.0 | 0.155 | 0.0395 | 0.4 |
| 52 | 2.96 | 10.0 | 0.128 | 0.0411 | 0.3 |
| 53 | 2.98 | 10.0 | 0.104 | 0.0485 | 0.2 |
| 54 | 3.00 | 10.0 | 0.104 | 0.0471 | 0.1 |
| 55 | 3.16 | 10.0 | 0.082 | 0.0348 | 0.1 |
| 56 | 3.17 | 10.0 | 0.090 | 0.0378 | 0.1 |
| 57 | 3.20 | 10.0 | 0.092 | 0.0348 | 0.2 |
| 58 | 3.21 | 10.0 | 0.086 | 0.0381 | 0.1 |
| 59 | 3.26 | 10.0 | 0.128 | 0.0363 | 0.3 |
| 60 | 3.28 | 10.0 | 0.113 | 0.0359 | 0.3 |
| 61 | 3.33 | 10.0 | 0.101 | 0.0488 | 0.1 |
| 62 | 3.35 | 10.0 | 0.097 | 0.0493 | 0.1 |
| 63 | 3.36 | 10.0 | 0.106 | 0.0486 | 0.2 |
| 64 | 3.38 | 9.9 | 0.110 | 0.0411 | 0.2 |
| 65 | 3.40 | 9.9 | 0.143 | 0.0387 | 0.4 |
| 66 | 3.42 | 9.9 | 0.106 | 0.0387 | 0.2 |
| 67 | 3.44 | 9.9 | 0.138 | 0.0395 | 0.3 |
| 68 | 3.46 | 9.9 | 0.119 | 0.0385 | 0.3 |
| 69 | 3.49 | 9.9 | 0.057 | 0.0323 | 0.1 |
| 70 | 3.52 | 9.9 | 0.051 | 0.0320 | 0.1 |
| 71 | 3.63 | 9.9 | 0.288 | 0.0575 | 0.9 |
| 72 | 3.73 | 9.9 | 0.088 | 0.0402 | 0.1 |
| 73 | 3.75 | 9.9 | 0.073 | 0.0388 | 0.1 |
| 74 | 3.77 | 9.9 | 0.056 | 0.0404 | 0.0 |
| 75 | 3.79 | 9.9 | 0.034 | 0.0449 | 0.0 |
| 76 | 3.86 | 9.9 | 0.080 | 0.0482 | 0.1 |
| 77 | 3.87 | 9.9 | 0.082 | 0.0506 | 0.1 |
| 78 | 3.92 | 9.9 | 0.044 | 0.0588 | 0.0 |
| 79 | 3.94 | 9.9 | 0.076 | 0.0569 | 0.1 |
| 80 | 3.95 | 9.9 | 0.060 | 0.0573 | 0.0 |
| 81 | 4.07 | 9.8 | 0.121 | 0.0479 | 0.2 |
| 82 | 4.12 | 9.8 | 0.137 | 0.0526 | 0.2 |
| 83 | 4.34 | 9.8 | 0.128 | 0.0324 | 0.3 |
| 84 | 4.35 | 9.8 | 0.167 | 0.0384 | 0.4 |
| 85 | 4.47 | 9.8 | 0.097 | 0.1085 | 0.1 |
| 86 | 4.56 | 9.8 | 0.319 | 0.0832 | 0.7 |
| 87 | 4.88 | 9.7 | 0.371 | 0.0461 | 2.0 |
| 88 | 5.07 | 9.7 | 0.324 | 0.1073 | 0.9 |
| 89 | 5.31 | 9.6 | 0.711 | 0.0475 | 6.1 |
| 90 | 5.65 | 9.5 | 0.640 | 0.0516 | 4.7 |
| 91 | 6.53 | 9.3 | 0.104 | 0.1082 | 0.1 |
| 92 | 6.58 | 9.3 | 0.155 | 0.1342 | 0.1 |
| 93 | 6.73 | 9.3 | 0.111 | 0.1055 | 0.1 |
| 94 | 6.76 | 9.3 | 0.059 | 0.1265 | 0.0 |
| 95 | 6.77 | 9.3 | 0.083 | 0.1204 | 0.0 |
| 96 | 6.80 | 9.2 | 0.176 | 0.1030 | 0.2 |
| 97 | 6.85 | 9.2 | 0.148 | 0.0813 | 0.2 |
| 98 | 7.04 | 9.2 | 0.159 | 0.0522 | 0.3 |
| 99 | 7.07 | 9.2 | 0.244 | 0.0560 | 0.8 |
| 100 | 7.14 | 9.2 | 0.125 | 0.0748 | 0.1 |
| 101 | 7.18 | 9.1 | 0.146 | 0.0790 | 0.2 |
| 102 | 7.27 | 9.1 | 0.107 | 0.0709 | 0.1 |
| 103 | 7.31 | 9.1 | 0.099 | 0.0796 | 0.1 |
| 104 | 7.35 | 9.1 | 0.113 | 0.1132 | 0.1 |
| 105 | 7.46 | 9.1 | 0.210 | 0.0605 | 0.4 |
| 106 | 7.54 | 9.0 | 0.181 | 0.0619 | 0.3 |
| 107 | 7.60 | 9.0 | 0.210 | 0.0622 | 0.4 |
| 108 | 7.79 | 9.0 | 0.246 | 0.0537 | 0.6 |
| 109 | 9.56 | 8.4 | 0.243 | 0.3560 | 0.1 |
| 110 | 9.73 | 8.4 | 0.374 | 0.1266 | 0.5 |
| 111 | 10.19 | 8.2 | 0.790 | 0.1058 | 3.3 |
| 112 | 10.51 | 8.1 | 0.249 | 0.0667 | 1.2 |
| 113 | 10.59 | 8.1 | 0.241 | 0.0550 | 0.7 |
| 114 | 10.70 | 8.0 | 0.095 | 0.0590 | 0.1 |
| 115 | 11.26 | 7.8 | 1.570 | 0.2157 | 8.0 |
| 116 | 12.26 | 7.5 | 2.132 | 0.1275 | 15.3 |
| 117 | 13.01 | 7.2 | 0.491 | 0.0944 | 1.9 |
| 118 | 13.16 | 7.1 | 0.060 | 0.0521 | 0.0 |
| 119 | 13.37 | 7.1 | 0.593 | 0.0968 | 1.8 |
| 120 | 13.65 | 7.0 | 0.322 | 0.0632 | 0.7 |

The heat capacity comes to 1.16 MJ/(m³ K), and the last column to 0.595 W/(m K). The mean mode moves at 0.26 km/s and has a width of 0.049 THz, against a mean spacing between branches of 13.70/120 = 0.11 THz. Weighted by the particle conductivity, the median speed is 1.15 km/s, the median lifetime 19 ps and the median mean free path 23 nm.

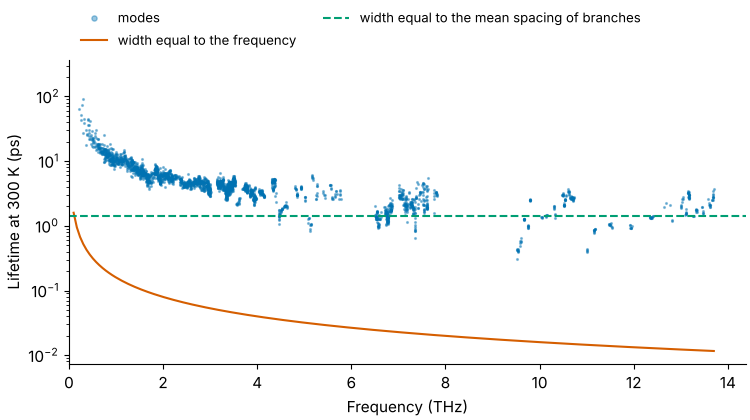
The lifetimes at 300 K of 2,500 modes of S2, picked at random from the mesh's distinct wave vectors. Modes below the dashed line overlap their neighbours, as do some above it where branches crowd. Below the solid line a mode would hardly oscillate, and none of those drawn lies there.

#### The conductivity

Conductivities are in W/(m K). x, y and z are the Cartesian axes in which the conventional cell's unit vectors are a = (1.000, 0.000, 0.000), b = (0.360, 0.933, 0.000), c = (0.255, 0.084, 0.963).

| T (K) | xx | yy | zz | yz | xz | xy | Mean as particles | Mean between branches | Mean in total | Width ÷ frequency, capped at 100%, mean by heat capacity |
| --- | --- | --- | --- | --- | --- | --- | --- | --- | --- | --- |
| 50 | 3.374 | 5.055 | 2.944 | −0.551 | 1.640 | 0.611 | 3.767 | 0.024 | 3.791 | 0.2% |
| 100 | 1.578 | 2.459 | 1.356 | −0.254 | 0.752 | 0.333 | 1.750 | 0.048 | 1.798 | 0.4% |
| 150 | 1.064 | 1.721 | 0.903 | −0.170 | 0.502 | 0.256 | 1.166 | 0.064 | 1.229 | 0.6% |
| 200 | 0.819 | 1.361 | 0.689 | −0.131 | 0.384 | 0.215 | 0.882 | 0.075 | 0.956 | 0.8% |
| 300 | 0.580 | 0.991 | 0.484 | −0.093 | 0.272 | 0.167 | 0.595 | 0.090 | 0.685 | 1.3% |
| 400 | 0.463 | 0.798 | 0.386 | −0.075 | 0.217 | 0.138 | 0.449 | 0.100 | 0.549 | 1.7% |
| 500 | 0.394 | 0.681 | 0.328 | −0.065 | 0.186 | 0.119 | 0.361 | 0.107 | 0.468 | 2.1% |
| 600 | 0.349 | 0.601 | 0.291 | −0.058 | 0.165 | 0.106 | 0.301 | 0.113 | 0.414 | 2.5% |
| 750 | 0.306 | 0.522 | 0.256 | −0.051 | 0.144 | 0.092 | 0.242 | 0.120 | 0.361 | 3.2% |
| 900 | 0.278 | 0.469 | 0.233 | −0.046 | 0.130 | 0.082 | 0.202 | 0.125 | 0.327 | 3.8% |

At 300 K the principal values are 0.215, 0.790 and 1.05, and the terms between branches give 13% of the mean. From 300 to 600 K the mean goes as T to the power −0.73, where particles with a classical heat capacity would give −1. The value at 50 K hangs on few modes, and is the least sure.

With the heat capacity C, the mean conductivity gives the diffusivity κ/C, which sets how fast a change of temperature spreads, and the effusivity √(κC), which sets how much heat a surface takes up.

| T (K) | κ (W/(m K)) | C (MJ/(m³ K)) | Diffusivity (mm²/s) | Effusivity (W √s/(m² K)) |
| --- | --- | --- | --- | --- |
| 100 | 1.80 | 0.883 | 2.04 | 1260 |
| 300 | 0.685 | 1.16 | 0.591 | 890 |
| 600 | 0.414 | 1.21 | 0.343 | 710 |

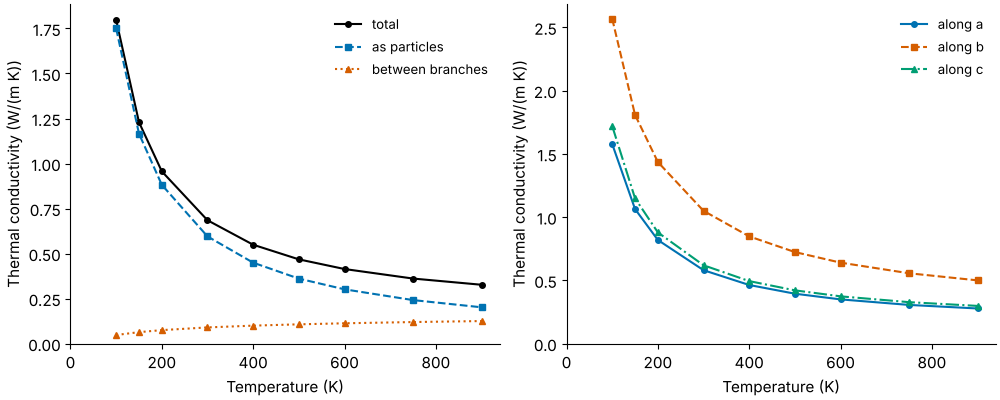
The lattice's thermal conductivity of S2, from the first run (on a mesh, with Lorentzian lines), as the mean over directions with its two parts (left), and in total along the conventional cell's axes (right).

#### Which phonons carry it

| Frequency (THz) | Particle conductivity at 300 K (mW/(m K)) |
| --- | --- |
| 0.00 to 0.69 | 338.7 |
| 0.69 to 1.37 | 149.3 |
| 1.37 to 2.06 | 26.4 |
| 2.06 to 2.74 | 15.4 |
| 2.74 to 3.43 | 9.6 |
| 3.43 to 4.11 | 2.5 |
| 4.11 to 4.80 | 1.7 |
| 4.80 to 5.48 | 9.0 |
| 5.48 to 6.17 | 4.7 |
| 6.17 to 6.85 | 0.6 |
| 6.85 to 7.54 | 2.2 |
| 7.54 to 8.22 | 1.3 |
| 8.22 to 8.91 | 0.0 |
| 8.91 to 9.59 | 0.1 |
| 9.59 to 10.28 | 2.2 |
| 10.28 to 10.96 | 3.8 |
| 10.96 to 11.65 | 8.0 |
| 11.65 to 12.33 | 6.5 |
| 12.33 to 13.02 | 9.9 |
| 13.02 to 13.70 | 3.4 |

| Mean free path up to (nm) | Share of the particle conductivity |
| --- | --- |
| 0.48 | 0.7% |
| 0.96 | 2.3% |
| 1.9 | 7.7% |
| 3.9 | 19.3% |
| 7.7 | 27.7% |
| 15 | 40.9% |
| 31 | 59.8% |
| 62 | 74.9% |
| 124 | 95.4% |

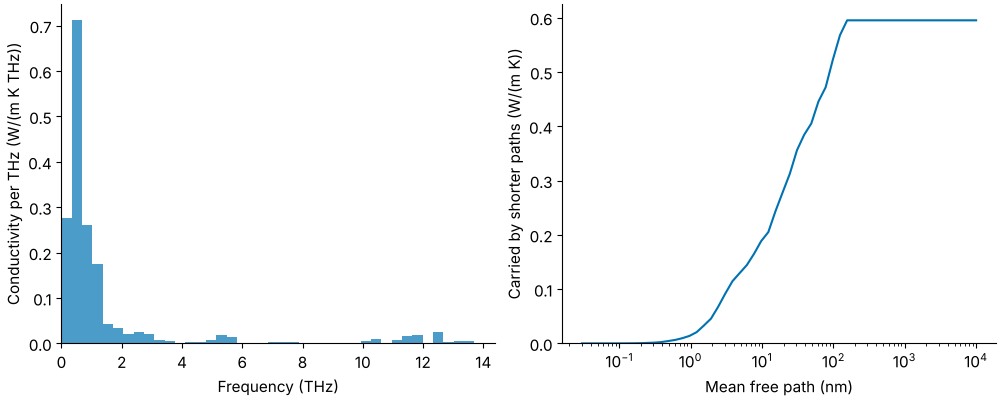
Which phonons of S2 carry the particle part of the conductivity at 300 K, by frequency (left) and accumulated over mean free path (right). Half of it comes from under 0.6 THz, and half from paths shorter than 23 nm.

Walls a distance L apart add a rate of about v/L to each mode. This is the mean conductivity with them, taking the terms between branches as unchanged, beside that of an isotopically pure crystal.

| T (K) | Large crystal | L = 10 nm | L = 30 nm | L = 100 nm | L = 1,000 nm | No isotopes |
| --- | --- | --- | --- | --- | --- | --- |
| 100 | 1.80 | 0.377 | 0.642 | 1.01 | 1.61 | 1.80 |
| 300 | 0.685 | 0.319 | 0.431 | 0.548 | 0.663 | 0.688 |
| 600 | 0.414 | 0.267 | 0.323 | 0.372 | 0.409 | 0.415 |

#### Convergence

At 300 K, as means over directions in W/(m K):

| Run | Wave vectors | Range of the constants (Å) | As particles | Between branches | Total |
| --- | --- | --- | --- | --- | --- |
| Main | 100 | 6.58 | 0.595 | 0.090 | 0.685 |
| Coarser mesh | 48 | 6.58 | 0.507 | 0.108 | 0.615 |
| Coarser mesh and shorter range | 48 | 5.40 | 0.531 | 0.108 | 0.638 |

The runs' differences give an error bar on the mean at 300 K. Where the finer mesh gives more, what a mesh misses is taken to go as its spacing.

| Source | Arithmetic | Change (W/(m K)) |
| --- | --- | --- |
| Mesh, carried on to an endless one | (0.685 − 0.615)/(∛(100/48) − 1) | 0.253 |
| Range of the constants | 0.638 − 0.615 | 0.023 |

The root of the sum of their squares is 0.254 W/(m K).

A finite mesh misses the longest sound waves, and relaxation times treat collisions that keep the crystal momentum as if they resisted the flow. Both tend to make the value too low, and leaving out four-phonon scattering and defects makes it too high.

### The polymorph's values

At 300 K the mean is 0.7 ± 0.3 W/(m K). That bar is the mean's alone, and covers the mesh and the range of the third-order constants, but those constants weren't tested against DFT for S2. It doesn't cover the harmonic supercell's size, four-phonon scattering, the shift of frequencies with temperature or defects, which may matter more.

At 300 K S2 conducts 0.580, 1.05 and 0.619 W/(m K) along its conventional axes a, b and c. Half of its particle part comes from mean free paths under 23 nm, and grains of 30 nm would bring the mean down to 0.431 W/(m K).

In S2 a coarser mesh changes the value at 300 K by −10%, so it isn't converged to better than that. The potential has no spins, so magnetic order, its heat capacity and its coupling to the lattice are left out. No separate long-range electric term is added to the phonons, so the splitting of longitudinal from transverse optical modes is missing at Γ and rough near it. The values are for a perfect crystal, and assume that the phase survives at each temperature.



## Powder patterns and thermal motion of polymorph S2

DFT here is VASP in r²SCAN+rVV10.

The phonons here are calculated in the learned interatomic potential that was used for the structure search.

A powder pattern is how a laboratory would recognise the phase. The lines' places follow from the cell by Bragg's law, λ = 2d sin θ, and their strengths from the structure factor F = Σ f·exp(−2π² g·U·g)·exp(2πi g·r), summed over the atoms. Here g is the reciprocal vector of length 1/d, r an atom's place, U its tensor of mean square displacements, and f its scattering strength. For X-rays f starts at the atomic number and falls with sin θ/λ, and for neutrons it's a fixed length, which doesn't grow with the atomic number. Both come from standard tables for neutral, natural atoms. The wavelength is set to λ = 1.5406 Å (copper Kα₁) throughout.

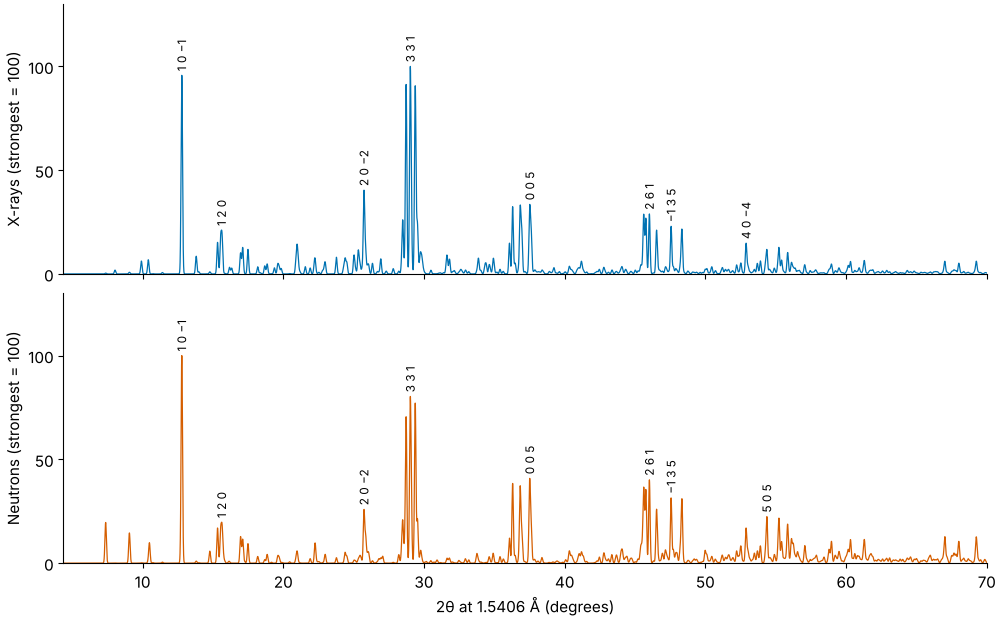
The calculated powder pattern of S2, for X-rays (top) and neutrons (bottom). Lines are given a full width of 0.12°, and some strong peaks are labelled, in the conventional cell of S2, by the reflection that adds the most at their top.

### Polymorph S2

DFT's static cell, in P-1, has a = 10.593, b = 11.777 and c = 12.331 Å, with α = 80.2°, β = 75.4° and γ = 68.8°. The thermal strain comes from the learned potential's phonons in twelve strained cells. To first order it is the elastic compliance times Σ E·γ/V, where E is a mode's energy with its zero-point part, γ its Grüneisen tensor and V the volume. At 300 K that gives 0.70%, 0.42% and 0.63% along a, b and c. The cell then has a = 10.667, b = 11.826 and c = 12.409 Å, with α = 80.1°, β = 75.8° and γ = 68.9°, which is 2.0% larger in volume. The fractional coordinates are left as DFT's.

#### Thermal motion

An atom of mass m has U = Σ E·e·e*/(m·ω²), averaged over the mesh's wave vectors and summed over the branches, where E is a mode's energy with its zero-point part and e the atom's part of its eigenvector. These come from the learned potential's harmonic phonons, on a mesh of 8×8×6. A finite mesh misses a little of the longest waves' motion. At 300 K the distinct sites have the following, in Å², with B = 8π²U for the mean.

| Element and Wyckoff letter | x | y | z | Least U | Middle | Greatest | Mean U | B |
| --- | --- | --- | --- | --- | --- | --- | --- | --- |
| F i | 0.8215 | 0.8135 | 0.9583 | 0.0197 | 0.0253 | 0.0377 | 0.0276 | 2.18 |
| F i | 0.9302 | 0.5555 | 0.0860 | 0.0198 | 0.0214 | 0.0382 | 0.0265 | 2.09 |
| F i | 0.9360 | 0.9559 | 0.0874 | 0.0193 | 0.0226 | 0.0391 | 0.0270 | 2.13 |
| Cr i | 0.2928 | 0.4354 | 0.2986 | 0.0137 | 0.0145 | 0.0211 | 0.0165 | 1.30 |
| Cr i | 0.3031 | 0.7725 | 0.2921 | 0.0135 | 0.0141 | 0.0224 | 0.0167 | 1.32 |
| Cr i | 0.5055 | 0.8320 | 0.4972 | 0.0132 | 0.0141 | 0.0221 | 0.0165 | 1.30 |
| I i | 0.1549 | 0.7249 | 0.8539 | 0.0183 | 0.0226 | 0.0325 | 0.0245 | 1.93 |
| I i | 0.6804 | 0.5497 | 0.9311 | 0.0166 | 0.0206 | 0.0331 | 0.0234 | 1.85 |
| I i | 0.3278 | 0.8250 | 0.0616 | 0.0166 | 0.0199 | 0.0459 | 0.0274 | 2.17 |
| I i | 0.4858 | 0.1390 | 0.7287 | 0.0166 | 0.0184 | 0.0354 | 0.0235 | 1.85 |
| I i | 0.4896 | 0.2112 | 0.2806 | 0.0155 | 0.0181 | 0.0263 | 0.0200 | 1.58 |
| I i | 0.8945 | 0.3337 | 0.6821 | 0.0171 | 0.0182 | 0.0353 | 0.0235 | 1.86 |
| I i | 0.4905 | 0.5434 | 0.2645 | 0.0151 | 0.0175 | 0.0275 | 0.0200 | 1.58 |
| I i | 0.7014 | 0.2632 | 0.4820 | 0.0153 | 0.0171 | 0.0285 | 0.0203 | 1.61 |
| I i | 0.6957 | 0.9468 | 0.4604 | 0.0155 | 0.0174 | 0.0306 | 0.0211 | 1.67 |
| I i | 0.0955 | 0.9930 | 0.3239 | 0.0157 | 0.0195 | 0.0403 | 0.0252 | 1.99 |
| I i | 0.0783 | 0.3469 | 0.3296 | 0.0167 | 0.0211 | 0.0344 | 0.0241 | 1.90 |
| I i | 0.7121 | 0.6099 | 0.4750 | 0.0166 | 0.0177 | 0.0289 | 0.0211 | 1.66 |
| Lu i | 0.9207 | 0.6277 | 0.9161 | 0.0160 | 0.0167 | 0.0288 | 0.0205 | 1.62 |
| Lu i | 0.9192 | 0.9509 | 0.9192 | 0.0155 | 0.0163 | 0.0306 | 0.0208 | 1.64 |

| T (K) | Mean U of F | Mean U of Cr | Mean U of I | Mean U of Lu |
| --- | --- | --- | --- | --- |
| 0 | 0.0047 | 0.0021 | 0.0021 | 0.0016 |
| 100 | 0.0105 | 0.0061 | 0.0079 | 0.0071 |
| 200 | 0.0185 | 0.0112 | 0.0153 | 0.0138 |
| 300 | 0.0270 | 0.0165 | 0.0228 | 0.0206 |
| 400 | 0.0356 | 0.0219 | 0.0304 | 0.0275 |
| 600 | 0.0530 | 0.0327 | 0.0455 | 0.0412 |
| 900 | 0.0792 | 0.0489 | 0.0683 | 0.0617 |

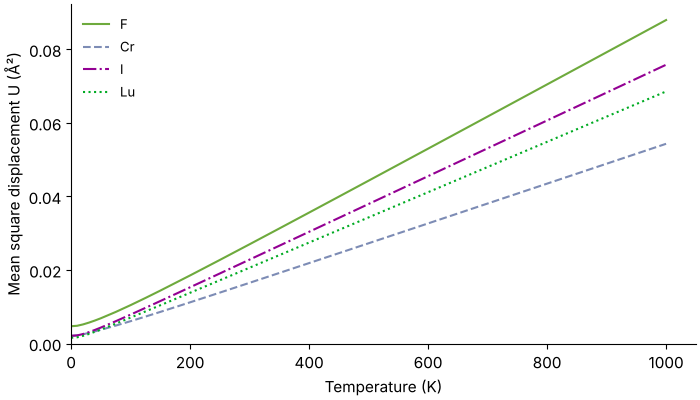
The harmonic mean square displacement along one direction in S2, averaged over directions and over each element's atoms. What remains at 0 K is zero-point motion.

#### The strongest X-ray line, worked through

For 1 0 −1, d = 6.9179 Å, so 2θ = 12.79° and sin θ/λ = 0.0723 per Å. Each element's sum is over its atoms in the calculated cell of 40, and holds their phases and thermal factors.

| Element | f (electrons) | Sum, real part | Imaginary part |
| --- | --- | --- | --- |
| F | 8.62 | 3.537 | 0.000 |
| Cr | 22.71 | 5.938 | 0.000 |
| I | 50.83 | 1.492 | 0.000 |
| Lu | 68.56 | 3.951 | 0.000 |

Adding f times each sum gives |F| = 512.0 electrons. The line's strength is |F|² times the number of equivalent reflections, 2, times the Lorentz and polarisation factor (1 + cos²2θ)/(sin²θ·cos θ) = 158.3. Neutrons have the same form without the factor 1 + cos²2θ.

#### Lines

From 2θ = 3.1° to 70°, 313 distinct reflections reach 1% of the strongest for X-rays or for neutrons. These are the 150 strongest. Reflections that overlap are listed apart.

| h k l | d (Å) | 2θ (°) | Equivalents | X-ray F (electrons) | X-ray strength (strongest = 100) | Neutron F (fm) | Neutron strength (strongest = 100) |
| --- | --- | --- | --- | --- | --- | --- | --- |
| 0 0 1 | 11.9800 | 7.37 | 2 | 18.9 | 0.4 | 20.0 | 19.6 |
| 1 0 0 | 9.7518 | 9.06 | 2 | 33.2 | 0.8 | 21.1 | 14.6 |
| 1 1 0 | 8.9143 | 9.91 | 2 | 101.0 | 6.5 | 2.6 | 0.2 |
| 0 1 1 | 8.4954 | 10.40 | 2 | 111.1 | 7.1 | 6.2 | 0.9 |
| 1 0 1 | 8.4301 | 10.49 | 2 | 7.5 | 0.0 | 19.8 | 9.6 |
| 1 0 −1 | 6.9179 | 12.79 | 2 | 512.0 | 100.0 | 77.9 | 100.0 |
| 1 1 −1 | 6.4069 | 13.81 | 2 | 165.3 | 8.9 | 8.3 | 1.0 |
| 0 0 2 | 5.9900 | 14.78 | 2 | 61.4 | 1.1 | 21.6 | 5.8 |
| 1 −1 1 | 5.7763 | 15.33 | 2 | 245.5 | 15.9 | 38.4 | 16.9 |
| 1 1 2 | 5.6946 | 15.55 | 2 | 257.5 | 17.0 | 36.5 | 14.9 |
| 1 2 0 | 5.6592 | 15.65 | 2 | 266.1 | 17.9 | 37.8 | 15.8 |
| 1 0 2 | 5.6288 | 15.73 | 2 | 23.1 | 0.1 | 17.8 | 3.5 |
| 0 1 2 | 5.4749 | 16.18 | 2 | 118.5 | 3.3 | 6.7 | 0.5 |
| −1 1 1 | 5.4232 | 16.33 | 2 | 112.4 | 2.9 | 0.9 | 0.0 |
| 2 1 1 | 5.2227 | 16.96 | 2 | 221.5 | 10.5 | 36.7 | 12.7 |
| 0 2 1 | 5.1768 | 17.11 | 2 | 250.7 | 13.2 | 35.1 | 11.4 |
| 0 1 −2 | 5.0669 | 17.49 | 2 | 247.7 | 12.4 | 32.5 | 9.4 |
| 2 0 0 | 4.8759 | 18.18 | 2 | 130.4 | 3.2 | 19.0 | 3.0 |
| 1 2 −1 | 4.7459 | 18.68 | 2 | 152.1 | 4.1 | 14.8 | 1.7 |
| 1 0 −2 | 4.7031 | 18.85 | 2 | 170.9 | 5.0 | 23.5 | 4.2 |
| 2 2 1 | 4.5793 | 19.37 | 2 | 137.0 | 3.1 | 0.3 | 0.0 |
| 1 −1 2 | 4.5241 | 19.61 | 2 | 171.1 | 4.7 | 21.4 | 3.2 |
| 2 1 2 | 4.5018 | 19.70 | 2 | 144.8 | 3.3 | 18.9 | 2.5 |
| 1 1 −2 | 4.4689 | 19.85 | 2 | 131.4 | 2.7 | 4.8 | 0.2 |
| 0 2 2 | 4.2477 | 20.90 | 2 | 193.1 | 5.2 | 16.2 | 1.6 |
| 2 0 −1 | 4.2313 | 20.98 | 2 | 294.6 | 12.0 | 28.0 | 4.9 |
| 2 0 2 | 4.2150 | 21.06 | 2 | 193.7 | 5.1 | 7.4 | 0.3 |
| 2 2 2 | 4.1179 | 21.56 | 2 | 167.1 | 3.6 | 0.8 | 0.0 |
| 1 1 3 | 4.0533 | 21.91 | 2 | 154.2 | 3.0 | 19.4 | 2.2 |
| 1 −2 1 | 4.0019 | 22.20 | 2 | 143.8 | 2.5 | 4.6 | 0.1 |
| 0 0 3 | 3.9933 | 22.24 | 2 | 156.1 | 3.0 | 23.9 | 3.2 |
| 2 −1 0 | 3.9910 | 22.26 | 2 | 153.0 | 2.9 | 30.0 | 5.0 |
| 0 1 3 | 3.8690 | 22.97 | 2 | 160.8 | 3.0 | 19.8 | 2.1 |
| 1 2 −2 | 3.7396 | 23.77 | 2 | 280.8 | 8.4 | 23.2 | 2.6 |
| 0 3 0 | 3.6620 | 24.29 | 2 | 167.6 | 2.9 | 7.1 | 0.2 |
| −2 1 1 | 3.6472 | 24.39 | 2 | 142.1 | 2.0 | 26.4 | 3.2 |
| 2 3 1 | 3.6446 | 24.40 | 2 | 186.0 | 3.5 | 10.5 | 0.5 |
| 2 1 3 | 3.6283 | 24.51 | 2 | 234.9 | 5.5 | 26.5 | 3.2 |
| 1 3 2 | 3.5556 | 25.02 | 2 | 307.9 | 9.1 | 16.5 | 1.2 |
| 1 3 −1 | 3.5135 | 25.33 | 2 | 351.6 | 11.5 | 21.2 | 1.9 |
| 1 −1 3 | 3.4989 | 25.44 | 2 | 230.9 | 4.9 | 26.4 | 3.0 |
| 1 −2 2 | 3.4768 | 25.60 | 2 | 163.0 | 2.4 | 3.0 | 0.0 |
| 1 0 −3 | 3.4615 | 25.72 | 2 | 164.4 | 2.4 | 16.9 | 1.2 |
| 2 0 −2 | 3.4590 | 25.73 | 2 | 654.3 | 38.6 | 75.5 | 23.9 |
| 3 1 0 | 3.4447 | 25.84 | 2 | 200.1 | 3.6 | 32.2 | 4.3 |
| 2 0 3 | 3.4442 | 25.85 | 2 | 204.8 | 3.7 | 20.0 | 1.7 |
| 3 2 1 | 3.4418 | 25.87 | 2 | 152.2 | 2.1 | 39.6 | 6.5 |
| 2 3 2 | 3.4265 | 25.98 | 2 | 174.2 | 2.7 | 26.9 | 3.0 |
| 0 3 −1 | 3.4154 | 26.07 | 2 | 209.3 | 3.8 | 32.2 | 4.2 |
| 0 2 3 | 3.3812 | 26.34 | 2 | 249.7 | 5.4 | 16.9 | 1.1 |
| 3 0 1 | 3.3082 | 26.93 | 2 | 304.2 | 7.6 | 25.0 | 2.4 |
| 3 2 2 | 3.2917 | 27.07 | 2 | 22.1 | 0.0 | 29.3 | 3.3 |
| 2 −2 0 | 3.1612 | 28.21 | 2 | 138.2 | 1.4 | 34.2 | 4.1 |
| −2 1 2 | 3.1387 | 28.41 | 2 | 232.0 | 3.9 | 39.1 | 5.3 |
| 3 0 2 | 3.1305 | 28.49 | 2 | 595.2 | 25.8 | 73.8 | 18.8 |
| 2 −2 1 | 3.1157 | 28.63 | 2 | 90.6 | 0.6 | 35.4 | 4.3 |
| 1 −3 0 | 3.1048 | 28.73 | 2 | 1153.3 | 95.1 | 143.3 | 69.8 |
| 3 3 1 | 3.0744 | 29.02 | 2 | 1167.4 | 95.3 | 146.4 | 71.6 |
| 1 3 3 | 3.0667 | 29.10 | 2 | 593.2 | 24.5 | 82.6 | 22.7 |
| 1 0 4 | 3.0380 | 29.38 | 2 | 1168.0 | 93.0 | 153.5 | 76.9 |
| 2 3 3 | 3.0290 | 29.47 | 2 | 325.8 | 7.2 | 14.0 | 0.6 |
| 1 3 −2 | 3.0218 | 29.54 | 2 | 562.9 | 21.3 | 79.0 | 20.1 |
| 0 3 −2 | 3.0039 | 29.72 | 2 | 282.2 | 5.3 | 8.0 | 0.2 |
| −2 2 1 | 3.0006 | 29.75 | 2 | 247.0 | 4.0 | 38.6 | 4.8 |
| 0 0 4 | 2.9950 | 29.81 | 2 | 196.9 | 2.6 | 22.3 | 1.6 |
| 3 0 −1 | 2.9902 | 29.86 | 2 | 271.7 | 4.9 | 17.1 | 0.9 |
| 2 0 −3 | 2.8257 | 31.64 | 2 | 365.7 | 7.8 | 26.6 | 2.0 |
| 3 0 3 | 2.8100 | 31.82 | 2 | 332.4 | 6.3 | 23.7 | 1.6 |
| 4 2 1 | 2.6520 | 33.77 | 2 | 169.0 | 1.4 | 36.3 | 3.3 |
| 3 0 −2 | 2.6446 | 33.87 | 2 | 389.6 | 7.6 | 22.0 | 1.2 |
| 2 3 4 | 2.6104 | 34.33 | 2 | 246.8 | 3.0 | 6.4 | 0.1 |
| 1 3 4 | 2.6038 | 34.42 | 2 | 307.8 | 4.6 | 12.3 | 0.4 |
| 0 4 2 | 2.5884 | 34.63 | 2 | 265.8 | 3.4 | 29.9 | 2.1 |
| 4 2 0 | 2.5678 | 34.91 | 2 | 278.4 | 3.6 | 42.9 | 4.4 |
| 1 3 −3 | 2.5653 | 34.95 | 2 | 293.5 | 4.0 | 11.8 | 0.3 |
| 0 2 −4 | 2.5335 | 35.40 | 2 | 226.6 | 2.3 | 37.0 | 3.1 |
| 4 0 1 | 2.4878 | 36.07 | 2 | 595.8 | 15.5 | 73.6 | 12.0 |
| −2 3 1 | 2.4729 | 36.30 | 2 | 884.2 | 33.7 | 132.0 | 38.3 |
| 3 0 4 | 2.4605 | 36.49 | 2 | 274.5 | 3.2 | 23.1 | 1.2 |
| 4 3 0 | 2.4382 | 36.83 | 2 | 847.7 | 30.0 | 127.6 | 34.9 |
| 4 0 2 | 2.4338 | 36.90 | 2 | 310.3 | 4.0 | 17.3 | 0.6 |
| 0 3 4 | 2.4305 | 36.96 | 2 | 629.0 | 16.4 | 76.3 | 12.4 |
| 0 0 5 | 2.3960 | 37.51 | 2 | 844.2 | 28.6 | 127.5 | 33.7 |
| 1 2 5 | 2.3947 | 37.53 | 2 | 263.1 | 2.8 | 46.8 | 4.5 |
| 2 3 −3 | 2.3899 | 37.61 | 2 | 636.0 | 16.1 | 79.3 | 13.0 |
| 3 4 −1 | 2.3877 | 37.64 | 2 | 306.8 | 3.7 | 41.7 | 3.6 |
| 4 0 3 | 2.2941 | 39.24 | 2 | 284.7 | 2.9 | 11.4 | 0.2 |
| 3 1 5 | 2.2344 | 40.33 | 2 | 187.5 | 1.2 | 39.4 | 2.8 |
| 3 5 2 | 2.2252 | 40.51 | 2 | 186.7 | 1.2 | 36.3 | 2.4 |
| 0 5 0 | 2.1972 | 41.05 | 2 | 234.2 | 1.8 | 45.5 | 3.6 |
| 4 3 4 | 2.1908 | 41.17 | 2 | 253.9 | 2.1 | 38.3 | 2.6 |
| 2 −3 3 | 2.1887 | 41.21 | 2 | 289.9 | 2.7 | 41.3 | 3.0 |
| 2 −1 5 | 2.1830 | 41.32 | 2 | 192.1 | 1.2 | 40.5 | 2.9 |
| −1 4 3 | 2.1123 | 42.78 | 2 | 296.3 | 2.6 | 48.6 | 3.9 |
| −1 2 5 | 2.0700 | 43.69 | 2 | 177.6 | 0.9 | 44.4 | 3.1 |
| 1 2 −5 | 2.0565 | 43.99 | 2 | 211.8 | 1.3 | 50.5 | 4.0 |
| 4 5 1 | 2.0525 | 44.09 | 2 | 262.7 | 1.9 | 56.1 | 4.9 |
| 4 −2 0 | 1.9955 | 45.41 | 2 | 280.5 | 2.1 | 48.1 | 3.4 |
| −1 5 1 | 1.9915 | 45.51 | 2 | 287.9 | 2.2 | 60.3 | 5.3 |
| 4 3 5 | 1.9873 | 45.61 | 2 | 1042.0 | 28.1 | 150.7 | 33.2 |
| 3 2 −4 | 1.9839 | 45.70 | 2 | 293.4 | 2.2 | 55.9 | 4.6 |
| 2 −3 4 | 1.9807 | 45.77 | 2 | 1019.5 | 26.7 | 149.8 | 32.7 |
| 2 6 1 | 1.9707 | 46.02 | 2 | 1089.9 | 30.2 | 166.7 | 40.1 |
| 5 0 0 | 1.9504 | 46.53 | 2 | 919.2 | 20.9 | 132.5 | 24.8 |
| 0 2 6 | 1.9345 | 46.93 | 2 | 182.1 | 0.8 | 47.6 | 3.2 |
| 3 −3 3 | 1.9254 | 47.16 | 2 | 282.9 | 1.9 | 42.6 | 2.5 |
| −1 3 5 | 1.9103 | 47.56 | 2 | 996.9 | 23.4 | 150.6 | 30.9 |
| 1 6 2 | 1.9043 | 47.72 | 2 | 380.7 | 3.4 | 68.0 | 6.3 |
| 3 3 6 | 1.8982 | 47.88 | 2 | 295.2 | 2.0 | 53.8 | 3.9 |
| 4 5 −1 | 1.8944 | 47.99 | 2 | 239.7 | 1.3 | 52.4 | 3.7 |
| 3 6 0 | 1.8864 | 48.20 | 2 | 333.3 | 2.5 | 59.3 | 4.7 |
| 1 −3 5 | 1.8837 | 48.28 | 2 | 256.4 | 1.5 | 49.8 | 3.3 |
| 3 3 −4 | 1.8816 | 48.33 | 2 | 946.6 | 20.4 | 145.8 | 28.2 |
| −1 5 3 | 1.8236 | 49.97 | 2 | 197.5 | 0.8 | 46.3 | 2.7 |
| 4 −3 2 | 1.7504 | 52.22 | 2 | 478.9 | 4.4 | 70.1 | 5.7 |
| 1 0 7 | 1.7459 | 52.36 | 2 | 171.1 | 0.6 | 48.3 | 2.7 |
| 6 3 3 | 1.7409 | 52.52 | 2 | 468.9 | 4.1 | 67.3 | 5.2 |
| −4 3 1 | 1.7307 | 52.86 | 2 | 253.6 | 1.2 | 49.2 | 2.8 |
| 4 0 −4 | 1.7295 | 52.90 | 2 | 830.7 | 12.8 | 104.0 | 12.4 |
| 0 6 3 | 1.7256 | 53.03 | 2 | 411.9 | 3.1 | 53.2 | 3.2 |
| 6 3 0 | 1.7119 | 53.48 | 2 | 273.8 | 1.4 | 49.9 | 2.8 |
| 2 3 7 | 1.7059 | 53.69 | 2 | 512.1 | 4.7 | 63.5 | 4.5 |
| 4 6 −1 | 1.6993 | 53.91 | 2 | 393.9 | 2.7 | 53.4 | 3.2 |
| 0 3 −6 | 1.6890 | 54.27 | 2 | 490.9 | 4.2 | 61.1 | 4.1 |
| 5 0 5 | 1.6860 | 54.37 | 2 | 746.6 | 9.7 | 133.9 | 19.6 |
| 1 −6 1 | 1.6712 | 54.89 | 2 | 385.9 | 2.5 | 47.4 | 2.4 |
| 3 6 5 | 1.6618 | 55.23 | 2 | 822.4 | 11.3 | 131.1 | 18.3 |
| −4 3 2 | 1.6570 | 55.40 | 2 | 371.7 | 2.3 | 59.6 | 3.8 |
| 3 0 7 | 1.6566 | 55.42 | 2 | 501.7 | 4.2 | 75.8 | 6.1 |
| 5 5 5 | 1.6472 | 55.76 | 2 | 161.8 | 0.4 | 47.2 | 2.3 |
| 1 6 −3 | 1.6449 | 55.85 | 2 | 794.7 | 10.3 | 126.7 | 16.8 |
| 3 7 3 | 1.6379 | 56.11 | 2 | 350.8 | 2.0 | 69.6 | 5.0 |
| 6 3 −1 | 1.6377 | 56.12 | 2 | 397.4 | 2.6 | 61.3 | 3.9 |
| 1 −5 4 | 1.6341 | 56.25 | 2 | 279.8 | 1.3 | 68.2 | 4.8 |
| 4 5 6 | 1.6263 | 56.54 | 2 | 258.4 | 1.1 | 64.1 | 4.2 |
| 2 7 −1 | 1.6125 | 57.07 | 2 | 378.5 | 2.2 | 75.8 | 5.8 |
| 2 7 4 | 1.5693 | 58.80 | 2 | 274.5 | 1.1 | 60.7 | 3.6 |
| 6 0 4 | 1.5653 | 58.96 | 2 | 534.6 | 4.1 | 101.5 | 9.9 |
| 2 −6 0 | 1.5524 | 59.50 | 2 | 399.9 | 2.3 | 63.2 | 3.8 |
| 6 6 2 | 1.5372 | 60.15 | 2 | 424.5 | 2.5 | 66.7 | 4.2 |
| 2 6 6 | 1.5333 | 60.31 | 2 | 643.3 | 5.7 | 104.7 | 10.2 |
| 1 0 8 | 1.5265 | 60.61 | 2 | 257.8 | 0.9 | 62.6 | 3.6 |
| 2 6 −4 | 1.5109 | 61.30 | 2 | 571.4 | 4.3 | 93.6 | 7.9 |
| 7 5 1 | 1.4420 | 64.58 | 2 | 274.9 | 0.9 | 54.6 | 2.5 |
| −3 6 1 | 1.3953 | 67.02 | 2 | 695.5 | 5.3 | 110.5 | 9.8 |
| 5 0 −5 | 1.3836 | 67.66 | 2 | 387.1 | 1.6 | 65.0 | 3.3 |
| 3 −3 7 | 1.3811 | 67.80 | 2 | 260.7 | 0.7 | 55.5 | 2.4 |
| 7 6 1 | 1.3773 | 68.01 | 2 | 671.3 | 4.8 | 105.6 | 8.7 |
| 1 0 9 | 1.3556 | 69.26 | 2 | 664.5 | 4.5 | 102.0 | 7.9 |
| 6 5 −3 | 1.3555 | 69.26 | 2 | 241.1 | 0.6 | 56.8 | 2.5 |

### Limits

Texture, absorption, anomalous scattering and diffuse scattering are left out. The neutron pattern is the nuclei's alone, with no magnetic lines. No separate long-range electric term is added to the phonons, so the splitting of longitudinal from transverse optical modes is missing at Γ and rough near it.



Further known sources of error: the form of the fit or interpolation; the mesh of k-points or wave vectors.

## Local structure and the atoms' vibrations of polymorph S2

The phonons here are calculated in the learned interatomic potential that was used for the structure search.

Total scattering and X-ray absorption fine structure see distances between atoms, blurred by vibration. Neighbours tend to move together, so the blur is less than their separate motions would give. For two atoms joined by the unit vector d, the mean square relative displacement is σ² = d·U₁·d + d·U₂·d − 2⟨(d·u₁)(d·u₂)⟩, where U is an atom's own mean square displacement and the last term is summed over all the phonons with their phases.

### Polymorph S2

The phonons are the learned potential's, from a supercell of 1120 atoms and a mesh of 8×8×6 wave vectors. Distances are those of its static structure, with no thermal expansion.

#### Near contacts

Each row is a set of contacts that symmetry makes equal, in the first shell of its two elements. Two elements are listed if their shortest distance is within 1.25 times the larger of their nearest-neighbour distances. A shell ends at the widest gap in their distances that begins within 1.35 times the shortest. σ² is in Å². The last column is the share of the two atoms' separate motion at 300 K that their moving together removes.

| Pair | Length (Å) | In the primitive cell | σ² at 20 K | σ² at 100 K | σ² at 200 K | σ² at 300 K | σ² at 450 K | σ² at 600 K | Correlation |
| --- | --- | --- | --- | --- | --- | --- | --- | --- | --- |
| F–F | 2.494 | 1 | 0.0044 | 0.0045 | 0.0052 | 0.0064 | 0.0085 | 0.0108 | 87% |
| F–F | 2.495 | 1 | 0.0044 | 0.0045 | 0.0052 | 0.0064 | 0.0085 | 0.0109 | 86% |
| F–F | 3.112 | 2 | 0.0070 | 0.0098 | 0.0152 | 0.0212 | 0.0307 | 0.0405 | 55% |
| F–F | 3.162 | 2 | 0.0070 | 0.0099 | 0.0154 | 0.0215 | 0.0311 | 0.0410 | 54% |
| I–F | 3.259 | 2 | 0.0041 | 0.0049 | 0.0072 | 0.0098 | 0.0141 | 0.0185 | 79% |
| Lu–F | 2.120 | 2 | 0.0026 | 0.0026 | 0.0030 | 0.0037 | 0.0050 | 0.0063 | 91% |
| Lu–F | 2.123 | 2 | 0.0026 | 0.0026 | 0.0031 | 0.0038 | 0.0050 | 0.0064 | 90% |
| Lu–F | 2.132 | 2 | 0.0025 | 0.0026 | 0.0030 | 0.0037 | 0.0050 | 0.0063 | 91% |
| Lu–F | 2.134 | 2 | 0.0026 | 0.0026 | 0.0031 | 0.0038 | 0.0050 | 0.0064 | 91% |
| Lu–F | 2.147 | 2 | 0.0027 | 0.0028 | 0.0033 | 0.0041 | 0.0055 | 0.0071 | 90% |
| Lu–F | 2.150 | 2 | 0.0027 | 0.0028 | 0.0033 | 0.0041 | 0.0056 | 0.0072 | 90% |
| Cr–I | 2.700 | 2 | 0.0022 | 0.0026 | 0.0038 | 0.0053 | 0.0077 | 0.0102 | 84% |
| Cr–I | 2.701 | 2 | 0.0022 | 0.0026 | 0.0038 | 0.0053 | 0.0077 | 0.0101 | 84% |
| Cr–I | 2.707 | 2 | 0.0022 | 0.0026 | 0.0039 | 0.0054 | 0.0079 | 0.0103 | 83% |
| Cr–I | 2.709 | 2 | 0.0022 | 0.0027 | 0.0040 | 0.0056 | 0.0080 | 0.0106 | 84% |
| Cr–I | 2.710 | 2 | 0.0022 | 0.0027 | 0.0040 | 0.0055 | 0.0080 | 0.0105 | 85% |
| Cr–I | 2.715 | 2 | 0.0022 | 0.0027 | 0.0040 | 0.0056 | 0.0082 | 0.0107 | 83% |
| Cr–I | 2.715 | 2 | 0.0022 | 0.0027 | 0.0040 | 0.0056 | 0.0081 | 0.0107 | 85% |
| Cr–I | 2.715 | 2 | 0.0022 | 0.0027 | 0.0040 | 0.0055 | 0.0080 | 0.0106 | 82% |
| Cr–I | 2.721 | 2 | 0.0023 | 0.0027 | 0.0041 | 0.0057 | 0.0083 | 0.0109 | 83% |
| Cr–I | 2.721 | 2 | 0.0023 | 0.0028 | 0.0042 | 0.0058 | 0.0084 | 0.0111 | 83% |
| Cr–I | 2.722 | 2 | 0.0023 | 0.0028 | 0.0042 | 0.0058 | 0.0084 | 0.0111 | 83% |
| Cr–I | 2.723 | 2 | 0.0023 | 0.0028 | 0.0042 | 0.0059 | 0.0085 | 0.0112 | 83% |
| Cr–I | 2.726 | 2 | 0.0023 | 0.0028 | 0.0042 | 0.0059 | 0.0086 | 0.0114 | 82% |
| Cr–I | 2.727 | 2 | 0.0023 | 0.0028 | 0.0043 | 0.0060 | 0.0087 | 0.0115 | 83% |
| Cr–I | 2.727 | 2 | 0.0023 | 0.0028 | 0.0042 | 0.0058 | 0.0084 | 0.0111 | 82% |
| Cr–I | 2.729 | 2 | 0.0023 | 0.0028 | 0.0042 | 0.0059 | 0.0085 | 0.0112 | 83% |
| Cr–I | 2.740 | 2 | 0.0024 | 0.0029 | 0.0044 | 0.0061 | 0.0089 | 0.0117 | 83% |
| Cr–I | 2.757 | 2 | 0.0025 | 0.0031 | 0.0048 | 0.0068 | 0.0098 | 0.0130 | 82% |
| Lu–I | 2.951 | 2 | 0.0017 | 0.0024 | 0.0040 | 0.0058 | 0.0086 | 0.0114 | 85% |
| Lu–I | 2.952 | 2 | 0.0017 | 0.0024 | 0.0040 | 0.0058 | 0.0086 | 0.0114 | 85% |
| Lu–I | 2.968 | 2 | 0.0018 | 0.0026 | 0.0044 | 0.0064 | 0.0094 | 0.0125 | 85% |
| Lu–I | 2.974 | 2 | 0.0018 | 0.0027 | 0.0045 | 0.0066 | 0.0097 | 0.0129 | 84% |
| Lu–I | 2.981 | 2 | 0.0018 | 0.0026 | 0.0043 | 0.0063 | 0.0093 | 0.0123 | 84% |
| Lu–I | 2.983 | 2 | 0.0018 | 0.0026 | 0.0044 | 0.0064 | 0.0094 | 0.0125 | 85% |

Where a shell is narrow, a measurement sees its thermal σ² and the static variance of its lengths added together. By kind, and split at any gap of over 0.2 Å, these are:

| Pair | Contacts in the primitive cell | Mean length (Å) | Static variance (Å²) | Thermal σ² at 20 K (Å²) | At 300 K | Range of lengths (Å) | Range of σ² at 300 K |
| --- | --- | --- | --- | --- | --- | --- | --- |
| F–F from 2.49 Å | 2 | 2.495 | 0.0000 | 0.0044 | 0.0064 | 2.494 to 2.495 | 0.0064 to 0.0064 |
| F–F from 3.11 Å | 4 | 3.137 | 0.0006 | 0.0070 | 0.0214 | 3.112 to 3.162 | 0.0212 to 0.0215 |
| I–F | 2 | 3.259 | 0.0000 | 0.0041 | 0.0098 | 3.259 to 3.259 | 0.0098 to 0.0098 |
| Lu–F | 12 | 2.134 | 0.0001 | 0.0026 | 0.0039 | 2.120 to 2.150 | 0.0037 to 0.0041 |
| Cr–I | 36 | 2.720 | 0.0002 | 0.0023 | 0.0058 | 2.700 to 2.757 | 0.0053 to 0.0068 |
| Lu–I | 12 | 2.968 | 0.0002 | 0.0018 | 0.0062 | 2.951 to 2.983 | 0.0058 to 0.0066 |

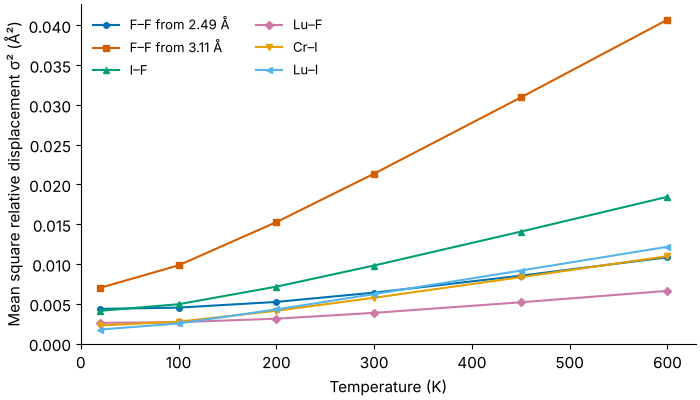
The mean σ² of each kind of near contact in S2. A stiff bond has a small value that rises slowly.

#### Pair distribution

Every pair within 13.5 Å adds a Gaussian of variance σ² at its distance. With ρᵢⱼ(r) the pairs of two elements per Å and per atom, each counted from both of its atoms, ρ the atoms per Å³ and w an element's weight, G(r) = Σ wᵢ·wⱼ·ρᵢⱼ(r)/(⟨w⟩²·r) − 4πr·ρ. Here ρ = 1/33.861. For X-rays w is taken as the atomic number, and for neutrons it is the natural element's scattering length in pymatgen's table. At 300 K, in 1/Å²:

| r (Å) | X-rays | neutrons |
| --- | --- | --- |
| 1.20 | −0.45 | −0.45 |
| 1.30 | −0.48 | −0.48 |
| 1.40 | −0.52 | −0.52 |
| 1.50 | −0.56 | −0.56 |
| 1.60 | −0.59 | −0.59 |
| 1.70 | −0.63 | −0.63 |
| 1.80 | −0.67 | −0.67 |
| 1.90 | −0.70 | −0.70 |
| 2.00 | −0.68 | −0.46 |
| 2.10 | −0.26 | 1.51 |
| 2.20 | −0.49 | 0.64 |
| 2.30 | −0.83 | −0.76 |
| 2.40 | −0.89 | −0.77 |
| 2.50 | −0.88 | −0.66 |
| 2.60 | −0.26 | −0.14 |
| 2.70 | 1.22 | 1.32 |
| 2.80 | 0.46 | 0.46 |
| 2.90 | 0.49 | 0.12 |
| 3.00 | 0.69 | 0.28 |
| 3.10 | −0.65 | −0.58 |
| 3.20 | −1.13 | −0.87 |
| 3.30 | −1.17 | −0.96 |
| 3.40 | −0.92 | −0.87 |
| 3.50 | −0.63 | −0.62 |
| 3.60 | −0.28 | −0.25 |
| 3.70 | 1.27 | 0.97 |
| 3.80 | 2.75 | 2.11 |
| 3.90 | 2.88 | 2.23 |
| 4.00 | 2.16 | 1.63 |
| 4.10 | 1.27 | 0.92 |
| 4.20 | 0.47 | 0.35 |
| 4.30 | −0.23 | −0.29 |
| 4.40 | −0.73 | −0.76 |
| 4.50 | −0.96 | −0.89 |
| 4.60 | −0.94 | −0.75 |
| 4.70 | −0.72 | −0.47 |
| 4.80 | −0.51 | −0.27 |
| 4.90 | −0.51 | −0.27 |
| 5.00 | −0.71 | −0.39 |
| 5.10 | −0.97 | −0.66 |
| 5.20 | −1.11 | −0.98 |
| 5.30 | −0.79 | −0.92 |
| 5.40 | −0.10 | −0.48 |
| 5.50 | 0.01 | −0.33 |
| 5.60 | −0.23 | −0.40 |
| 5.70 | −0.20 | −0.35 |
| 5.80 | −0.09 | −0.27 |
| 5.90 | −0.14 | −0.26 |
| 6.00 | −0.35 | −0.28 |
| 6.10 | −0.48 | −0.22 |
| 6.20 | −0.52 | −0.16 |
| 6.30 | −0.39 | −0.08 |
| 6.40 | −0.07 | 0.11 |
| 6.50 | 0.32 | 0.35 |
| 6.60 | 0.84 | 0.70 |
| 6.70 | 1.51 | 1.18 |
| 6.80 | 1.92 | 1.49 |
| 6.90 | 1.69 | 1.35 |
| 7.00 | 0.93 | 0.81 |
| 7.10 | 0.06 | 0.17 |
| 7.20 | −0.61 | −0.34 |
| 7.30 | −0.96 | −0.62 |
| 7.40 | −0.97 | −0.68 |
| 7.50 | −0.65 | −0.51 |
| 7.60 | −0.08 | −0.13 |
| 7.70 | 0.61 | 0.35 |
| 7.80 | 1.17 | 0.77 |
| 7.90 | 1.36 | 0.95 |
| 8.00 | 1.11 | 0.85 |

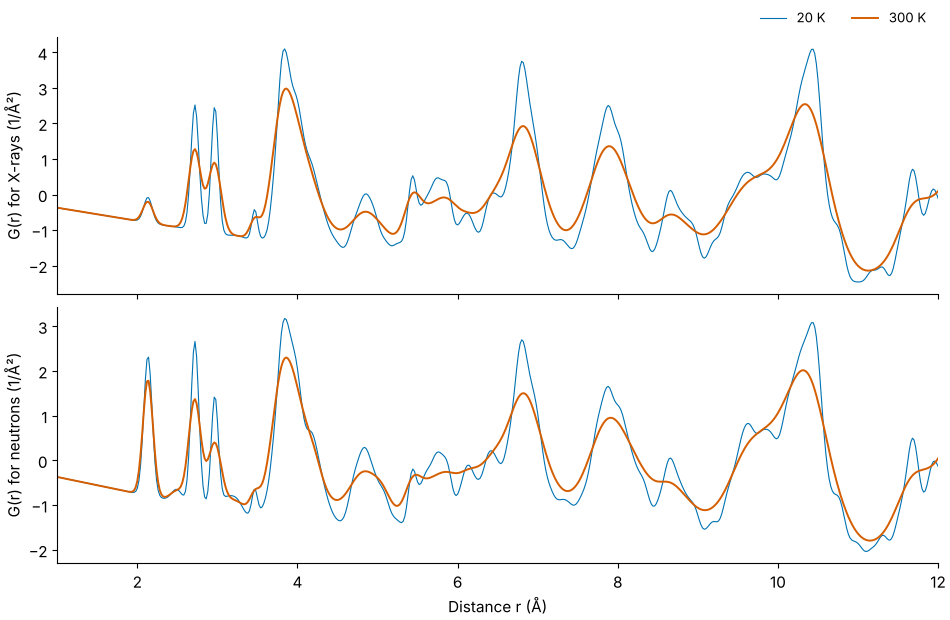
The reduced pair distribution function of S2 at 20 and 300 K, weighted for X-rays and for neutrons. The peaks' widths come from harmonic vibration alone, with no instrument's blur.

#### Kinetic energies and isotopes

An atom's kinetic energy K is half of its share of every mode's energy, and its mean force constant is its mass times its mean square angular frequency. K exceeds the classical 3kT/2 by an amount that, when hot, goes as the force constant over the mass, so among one element's sites the stiffest draws the heavy isotopes most. Modes too soft to count elsewhere are given their classical energy here. For a nominal isotope one unit heavier than the element's mean mass m, whether or not it has one, ln β = (K/kT − 3/2)/(m + 1), to first order in the mass. For the first site below at 300 K that is (45.551/25.852 − 1.5)/(19.00 + 1) = 13.10×10⁻³. Between two phases at equilibrium the difference of their 1000 ln β is the vibrational part of the fractionation, per thousand. In the heaviest elements the nucleus's size matters more.

| Element | Atoms | Nearest neighbour (Å) | K at 20 K (meV) | K at 300 K | K at 600 K | Force constant (N/m) | 1000 ln β at 300 K | At 600 K |
| --- | --- | --- | --- | --- | --- | --- | --- | --- |
| F | 2 | 2.132 | 26.180 | 45.551 | 81.079 | 108 | 13.10 | 3.41 |
| F | 2 | 2.120 | 27.281 | 46.046 | 81.340 | 116 | 14.06 | 3.66 |
| F | 2 | 2.123 | 27.091 | 45.948 | 81.287 | 114 | 13.87 | 3.61 |
| Cr | 2 | 2.701 | 19.827 | 42.341 | 79.366 | 150 | 2.60 | 0.66 |
| Cr | 2 | 2.710 | 19.809 | 42.334 | 79.362 | 150 | 2.60 | 0.66 |
| Cr | 2 | 2.700 | 20.010 | 42.409 | 79.401 | 153 | 2.65 | 0.67 |
| I | 2 | 2.968 | 8.102 | 39.450 | 77.894 | 68 | 0.20 | 0.05 |
| I | 2 | 2.740 | 8.211 | 39.465 | 77.901 | 70 | 0.21 | 0.05 |
| I | 2 | 2.757 | 7.907 | 39.422 | 77.880 | 65 | 0.19 | 0.05 |
| I | 2 | 2.709 | 8.406 | 39.517 | 77.928 | 75 | 0.22 | 0.06 |
| I | 2 | 2.700 | 8.786 | 39.573 | 77.956 | 81 | 0.24 | 0.06 |
| I | 2 | 2.715 | 8.324 | 39.500 | 77.919 | 73 | 0.22 | 0.05 |
| I | 2 | 2.715 | 8.651 | 39.535 | 77.937 | 77 | 0.23 | 0.06 |
| I | 2 | 2.721 | 8.560 | 39.519 | 77.929 | 75 | 0.22 | 0.06 |
| I | 2 | 2.707 | 8.530 | 39.525 | 77.932 | 76 | 0.23 | 0.06 |
| I | 2 | 2.727 | 8.047 | 39.446 | 77.892 | 68 | 0.20 | 0.05 |
| I | 2 | 2.729 | 8.024 | 39.439 | 77.888 | 67 | 0.20 | 0.05 |
| I | 2 | 2.722 | 8.423 | 39.498 | 77.918 | 73 | 0.22 | 0.05 |
| Lu | 2 | 2.120 | 10.859 | 40.286 | 78.326 | 215 | 0.33 | 0.08 |
| Lu | 2 | 2.123 | 10.794 | 40.266 | 78.316 | 212 | 0.33 | 0.08 |

### Limits

The motion is harmonic, so the peaks are symmetric. These values have no error bar of their own. The potential has no spins, so magnetic order, its heat capacity and its coupling to the lattice are left out. No separate long-range electric term is added to the phonons, so the splitting of longitudinal from transverse optical modes is missing at Γ and rough near it. A shell ends at the widest gap in its distances that begins within 1.35 times the shortest. For loose contacts a small change of structure can move that end far, so their counts and means can't be compared between polymorphs. The F–F contacts stop at 3.162 Å, and the next is at 4.204 Å. The I–F contacts stop at 3.259 Å, and the next is at 3.639 Å.

## Optical properties of Lu2Cr3I12F3 in polymorph S2

It is one ordered structure, in space group P-1.

#### Set-up

The cell has 40 atoms, and these vectors in Å, which fix the axes x, y and z and all fractional coordinates: a₁ = (10.5929, 0.0093, -0.0278); a₂ = (4.2525, 10.9824, -0.0065); a₃ = (3.1287, 1.0542, 11.8804). The ground state is that of r²SCAN+rVV10 in VASP, at 600 eV on a 2×2×2 mesh, with 394 valence electrons. A Hubbard U − J of 2 eV on the d shell of Cr is added, as calculated in VASP for this composition, chosen within the range tried to match HSE06's moment, and the structure is kept as it was relaxed, without a U and with the relaxation's own spins. The spins are in the lowest collinear order that was found for a cell of 40 atoms, with all parallel.

```
       N       E                     dE             d eps       ncg     rms          rms(c)
DAV:   1     0.683515186822E+04    0.68352E+04   -0.14227E+05 13710   0.315E+03
DAV:   2     0.177034299603E+04   -0.50648E+04   -0.44549E+04 11175   0.134E+03
DAV:   3    -0.380428142073E+03   -0.21508E+04   -0.20010E+04 14475   0.615E+02
DAV:   4    -0.924787410963E+03   -0.54436E+03   -0.52288E+03 16155   0.313E+02
DAV:   5    -0.995144774850E+03   -0.70357E+02   -0.68165E+02 16215   0.121E+02
DAV:   6    -0.100466225058E+04   -0.95175E+01   -0.92119E+01 16290   0.501E+01    0.499E+01
DAV:   7    -0.897234119283E+03    0.10743E+03   -0.13093E+02 14730   0.798E+01    0.293E+01
DAV:   8    -0.900364520417E+03   -0.31304E+01   -0.31106E+01 15690   0.362E+01    0.223E+01
DAV:   9    -0.901717622286E+03   -0.13531E+01   -0.10438E+01 16125   0.266E+01    0.136E+01
DAV:  10    -0.902188989449E+03   -0.47137E+00   -0.61079E+00 16185   0.170E+01    0.725E+00
DAV:  11    -0.902442934811E+03   -0.25395E+00   -0.22278E+00 13725   0.122E+01    0.431E+00
DAV:  12    -0.902457018697E+03   -0.14084E-01   -0.17451E+00 14910   0.115E+01    0.191E+00
DAV:  13    -0.902486713008E+03   -0.29694E-01   -0.42684E-01 14010   0.528E+00    0.132E+00
DAV:  14    -0.902490701831E+03   -0.39888E-02   -0.14883E-01 15840   0.190E+00    0.110E+00
DAV:  15    -0.902491762642E+03   -0.10608E-02   -0.63846E-02 15690   0.134E+00    0.583E-01
DAV:  16    -0.902495949220E+03   -0.41866E-02   -0.30528E-02 15990   0.687E-01    0.357E-01
DAV:  17    -0.902495202602E+03    0.74662E-03   -0.47766E-03 14940   0.418E-01    0.263E-01
DAV:  18    -0.902494199335E+03    0.10033E-02   -0.50585E-03 14775   0.381E-01    0.901E-02
DAV:  19    -0.902494388287E+03   -0.18895E-03   -0.15877E-03 15150   0.217E-01    0.571E-02
DAV:  20    -0.902494387561E+03    0.72626E-06   -0.31167E-04 12570   0.128E-01    0.310E-02
DAV:  21    -0.902494367299E+03    0.20262E-04   -0.17492E-04 11430   0.785E-02    0.219E-02
DAV:  22    -0.902494358333E+03    0.89659E-05   -0.90108E-05 11115   0.506E-02
   1 F= -.90249436E+03 E0= -.90249436E+03  d E =-.850272E-18  mag=    18.0000
```

Its density was then held while many empty bands were found on other meshes. ε₂ is the sum of the squared dipoles of all the vertical transitions at each energy, broadened by Gaussians of 0.1 eV, since tetrahedra need too much memory in so large a cell. This treats electrons and holes as independent, so it has no excitons, no local fields and no transitions that need a phonon. These are the optical run's main settings.

```
ENCUT = 600
NBANDS = 585
ISMEAR = 0
SIGMA = 0.1
ISPIN = 2
LDAU = True
LDAUL = -1 2 -1 -1
LDAUU = 0 2 0 0
METAGGA = R2SCAN
LUSE_VDW = True
BPARAM = 11.95
CPARAM = 0.0093
ICHARG = 11
LOPTICS = True
OMEGAMAX = 120
NEDOS = 12001
CSHIFT = 1e-06
```

#### Convergence

On the 2×1×1 mesh VASP's real part begins with the static tensor:

```
  frequency dependent      REAL DIELECTRIC FUNCTION (independent particle, no local field effects) density-density
     E(ev)        X           Y           Z
    0.000000    5.225512    5.441674    5.241721
```

On the 3×2×2 mesh VASP's real part begins with the static tensor:

```
  frequency dependent      REAL DIELECTRIC FUNCTION (independent particle, no local field effects) density-density
     E(ev)        X           Y           Z
    0.000000    5.186830    5.402337    5.086335
```

| Mesh | Distinct points | Bands | Complete to (eV) | Least direct gap (eV) | ε₁(0) along x | Along y | Along z | Mean |
| --- | --- | --- | --- | --- | --- | --- | --- | --- |
| 2×1×1 | 2 | 600 | 23.47 | 1.415 | 5.224 | 5.439 | 5.241 | 5.301 |
| 3×2×2 | 8 | 600 | 23.46 | 1.415 | 5.186 | 5.401 | 5.085 | 5.224 |

A run is complete up to its top band's lowest level, measured from the valence top. VASP rounds the number of bands up to suit its processors, so two meshes can have unlike numbers. The finer mesh is the one used from here on. As a check, the static limit was also summed directly from the dipoles at the mesh's points, as ε = 1 + (8π e²/V) Σ w r²/ΔE, where r² is the squared dipole as a mean over x, y and z, with e² = 14.400 eV Å, V = 1382.55 Å³ and w each point's weight with its spins. That gives 5.224, against 5.225 from VASP. Up to 21 eV, where both runs are complete, this sum is 5.248 on the coarser mesh and 5.171 on the finer. The table shows how this sum and the oscillator strengths build up with the transitions' energy.

| Up to (eV) | ε₁(0) so far | Electrons' worth of strength |
| --- | --- | --- |
| 2 | 1.265 | 0.94 |
| 3 | 1.944 | 4.84 |
| 4 | 2.418 | 10.81 |
| 5 | 2.874 | 20.01 |
| 6 | 3.193 | 29.60 |
| 7 | 3.529 | 43.98 |
| 8 | 3.906 | 65.26 |
| 9 | 4.254 | 90.50 |
| 10 | 4.548 | 117.02 |
| 12 | 4.901 | 158.75 |
| 14 | 5.044 | 182.60 |
| 16 | 5.110 | 197.21 |
| 18 | 5.144 | 206.90 |
| 20 | 5.163 | 213.95 |
| 22 | 5.176 | 219.66 |
| 24 | 5.185 | 224.26 |
| 26 | 5.190 | 227.52 |
| 28 | 5.193 | 229.43 |
| 30 | 5.195 | 231.27 |
| all | 5.224 | 273.21 |

A complete set of bands would give about the cell's 394 electrons, so 121 are missing, all in transitions above 23.46 eV. One electron's strength at the energy ΔE adds (4π e² ħ²/mV)/ΔE² = 1.00 eV²/ΔE² to the static permittivity. So the permittivity here is too low, by at most 121 × 1.00/23.46² = 0.22, and by less as far as those transitions lie higher.

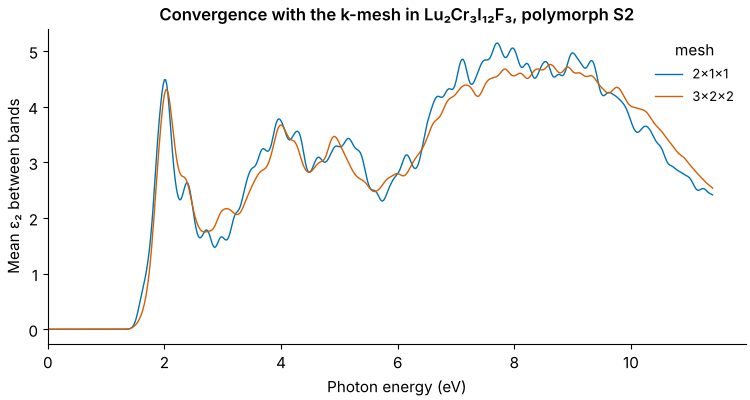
The mean ε₂ of transitions between bands on each k-mesh, as calculated, with no shift and no further smoothing.

#### The gap

The band edges were sought on the finer mesh and in a further run at the held density, at Γ and at the points where the band edges lay without a U. These are VASP's levels in eV round the gap, where the edges and the least direct gap lie.

```
 spin component 1
 k-point     1 :       0.0000    0.0000    0.0000
  band No.  band energies     occupation
    205       1.6424      1.00000
    206       1.8355      1.00000
    207       3.2501      0.00000
    208       3.3607      0.00000
```

So r²SCAN+rVV10+U has the valence top at Γ, spin 1 and the conduction bottom at Γ, spin 1, and its gap is 3.2501 − 1.8355 = 1.415 eV. The least direct gap is 1.415 eV, at Γ, spin 1.

A semilocal functional tends to make gaps too narrow, so the levels were calculated again in the hybrid HSE06, with no U. A gap needs fewer k-points than a spectrum does. It was run at 500 eV on a 2×2×1 mesh, with the points where the band edges lay without a U added at no weight where the mesh lacks them. r²SCAN+U was run first with the same settings and no rVV10, to give the starting orbitals and a gap to compare with.

```
 spin component 1
 k-point     1 :       0.0000    0.0000    0.0000
  band No.  band energies     occupation
    205       1.6484      1.00000
    206       1.8406      1.00000
    207       3.2652      0.00000
    208       3.3689      0.00000
 k-point     2 :       0.5000    0.0000    0.0000
  band No.  band energies     occupation
    205       1.6449      1.00000
    206       1.7702      1.00000
    207       3.2911      0.00000
    208       3.3531      0.00000
 k-point     3 :       0.0000    0.5000    0.0000
  band No.  band energies     occupation
    205       1.5910      1.00000
    206       1.6258      1.00000
    207       3.3007      0.00000
    208       3.3318      0.00000
 k-point     4 :       0.5000    0.5000    0.0000
  band No.  band energies     occupation
    205       1.5536      1.00000
    206       1.6067      1.00000
    207       3.3166      0.00000
    208       3.3567      0.00000
 k-point     5 :       0.0000    0.0000    0.5000
  band No.  band energies     occupation
    205       1.6380      1.00000
    206       1.8399      1.00000
    207       3.3305      0.00000
    208       3.3345      0.00000
 spin component 2
 k-point     1 :       0.0000    0.0000    0.0000
  band No.  band energies     occupation
    187       1.5440      1.00000
    188       1.6610      1.00000
    189       4.8973      0.00000
    190       4.9659      0.00000
 k-point     2 :       0.5000    0.0000    0.0000
  band No.  band energies     occupation
    187       1.4999      1.00000
    188       1.5850      1.00000
    189       4.8587      0.00000
    190       5.0006      0.00000
 k-point     3 :       0.0000    0.5000    0.0000
  band No.  band energies     occupation
    187       1.5089      1.00000
    188       1.5115      1.00000
    189       4.9480      0.00000
    190       4.9864      0.00000
 k-point     4 :       0.5000    0.5000    0.0000
  band No.  band energies     occupation
    187       1.4334      1.00000
    188       1.5166      1.00000
    189       4.9340      0.00000
    190       5.0069      0.00000
 k-point     5 :       0.0000    0.0000    0.5000
  band No.  band energies     occupation
    187       1.4935      1.00000
    188       1.6505      1.00000
    189       4.8958      0.00000
    190       4.9744      0.00000
```

Its gap is 3.2652 − 1.8406 = 1.425 eV, and its least direct gap among these few points 1.425 eV. The hybrid then took these settings and cycles.

```
ENCUT = 500
NBANDS = 240
ISPIN = 2
GGA = PE
LHFCALC = True
HFSCREEN = 0.20787
PRECFOCK = Fast
```

```
       N       E                     dE             d eps       ncg     rms          rms(c)
DAV:   1    -0.232732002121E+03   -0.23273E+03   -0.68325E+00  7650   0.517E+01    0.259E+00
DAV:   2    -0.232919370492E+03   -0.18737E+00   -0.18628E+00  8220   0.621E+00    0.193E+00
DAV:   3    -0.232926562339E+03   -0.71918E-02   -0.18487E-01  9090   0.244E+00    0.152E+00
DAV:   4    -0.232916810095E+03    0.97522E-02   -0.25833E-02  8460   0.104E+00    0.112E+00
DAV:   5    -0.232911012583E+03    0.57975E-02   -0.11712E-02  7020   0.710E-01    0.814E-01
DAV:   6    -0.232908493465E+03    0.25191E-02   -0.29787E-03  5190   0.313E-01    0.593E-01
DAV:   7    -0.232906891768E+03    0.16017E-02   -0.11768E-03  3510   0.371E-01    0.436E-01
DAV:   8    -0.232906114744E+03    0.77702E-03   -0.15839E-03  3720   0.287E-01    0.324E-01
DAV:   9    -0.232905734029E+03    0.38072E-03   -0.98505E-04  3480   0.248E-01
   1 F= -.23290573E+03 E0= -.23290573E+03  d E =-.125105E-23  mag=    18.0000
```

These are its levels at every point that was run.

```
 spin component 1
 k-point     1 :       0.0000    0.0000    0.0000
  band No.  band energies     occupation
    205       1.3369      1.00000
    206       1.5495      1.00000
    207       3.4572      0.00000
    208       3.5762      0.00000
 k-point     2 :       0.5000    0.0000    0.0000
  band No.  band energies     occupation
    205       1.2850      1.00000
    206       1.4706      1.00000
    207       3.4936      0.00000
    208       3.5631      0.00000
 k-point     3 :       0.0000    0.5000    0.0000
  band No.  band energies     occupation
    205       1.2600      1.00000
    206       1.2997      1.00000
    207       3.4938      0.00000
    208       3.5390      0.00000
 k-point     4 :       0.5000    0.5000    0.0000
  band No.  band energies     occupation
    205       1.2218      1.00000
    206       1.2761      1.00000
    207       3.5194      0.00000
    208       3.5569      0.00000
 k-point     5 :       0.0000    0.0000    0.5000
  band No.  band energies     occupation
    205       1.2818      1.00000
    206       1.5484      1.00000
    207       3.5340      0.00000
    208       3.5380      0.00000
 spin component 2
 k-point     1 :       0.0000    0.0000    0.0000
  band No.  band energies     occupation
    187       1.1974      1.00000
    188       1.3311      1.00000
    189       5.0313      0.00000
    190       5.1007      0.00000
 k-point     2 :       0.5000    0.0000    0.0000
  band No.  band energies     occupation
    187       1.1171      1.00000
    188       1.2499      1.00000
    189       4.9852      0.00000
    190       5.1346      0.00000
 k-point     3 :       0.0000    0.5000    0.0000
  band No.  band energies     occupation
    187       1.1486      1.00000
    188       1.1509      1.00000
    189       5.0999      0.00000
    190       5.1469      0.00000
 k-point     4 :       0.5000    0.5000    0.0000
  band No.  band energies     occupation
    187       1.0548      1.00000
    188       1.1595      1.00000
    189       5.0849      0.00000
    190       5.1585      0.00000
 k-point     5 :       0.0000    0.0000    0.5000
  band No.  band energies     occupation
    187       1.1129      1.00000
    188       1.3208      1.00000
    189       5.0317      0.00000
    190       5.1078      0.00000
```

The valence top lies at Γ in spin 1 and the conduction bottom at Γ in spin 1, so the gap is 3.4572 − 1.5495 = 1.908 eV. Among these points the least direct gap is 1.908 eV, at Γ. At the same settings the hybrid thus changes the gap by +0.483 eV. Those settings, with no rVV10, a lower cutoff and fewer points, take the gap from r²SCAN+rVV10+U's 1.415 to 1.425 eV, which no error bar here covers. Against the gap of the spectrum's own bands, HSE06's lies 1.9077 − 1.4146 = 0.4931 eV higher. Moving all their empty levels up by that puts their least direct gap at 1.415 + 0.493 = 1.91 eV.

These are the gaps within each spin, from the levels of those two runs.

| Spin | r²SCAN+U (eV) | HSE06 (eV) | Change |
| --- | --- | --- | --- |
| 1 | 1.425 | 1.908 | +0.483 |
| 2 | 3.198 | 3.654 | +0.456 |

For an error bar both were run again on a 1×1×1 mesh. First r²SCAN+U, then HSE06:

```
 spin component 1
 k-point     1 :       0.0000    0.0000    0.0000
  band No.  band energies     occupation
    205       1.6528      1.00000
    206       1.8463      1.00000
    207       3.2805      0.00000
    208       3.3637      0.00000
```

```
 spin component 1
 k-point     1 :       0.0000    0.0000    0.0000
  band No.  band energies     occupation
    205       1.3381      1.00000
    206       1.5426      1.00000
    207       3.4829      0.00000
    208       3.5760      0.00000
```

Here the gaps are 3.2805 − 1.8463 = 1.434 eV and 3.4829 − 1.5426 = 1.940 eV, so the hybrid's change is +0.506 eV. HSE06's gaps on the two meshes differ by |1.9077 − 1.9403| = 0.0326 eV.

Heavy atoms' orbitals make up part of the band edges, so r²SCAN+U was also run with spinors and spin–orbit coupling, self-consistently on a 2×1×1 mesh with the points where the band edges lay without a U added, and with the spins along z. These are the edges without the coupling, and then with it, where each level holds one electron.

```
 spin component 1
 k-point     1 :       0.0000    0.0000    0.0000
  band No.  band energies     occupation
    205       1.6523      1.00000
    206       1.8457      1.00000
    207       3.2787      0.00000
    208       3.3643      0.00000
```

```
 k-point     1 :       0.0000    0.0000    0.0000
  band No.  band energies     occupation
    391       1.8418      1.00000
    392       1.8593      1.00000
    393       1.9799      1.00000
    394       2.0900      1.00000
    395       3.2929      0.00000
    396       3.3533      0.00000
    397       3.4075      0.00000
    398       3.4485      0.00000
```

The gap goes from 3.2787 − 1.8457 = 1.433 eV to 3.2929 − 2.0900 = 1.203 eV, a change of -0.230 eV. Added to HSE06's gap, that gives 1.68 eV. The spectrum below leaves the coupling out.

#### Which transitions are allowed

A transition's oscillator strength along an axis is f = ΔE |r|² / (ħ²/2m), with r the dipole between its two states, read from VASP's file WAVEDER. It is added up over degenerate levels, for one spin. ħ²/2m is 3.810 eV Å². Here and below, physical constants are CODATA's. V1 is the highest filled band and C1 the lowest empty one. Here a transition counts as allowed if f reaches 0.05 along some axis, as forbidden if it stays under 0.001, and as weak in between. These are the lowest at the points of the further run, among those from at most the 11 highest filled bands to at most the 7 lowest empty ones, with r²SCAN+rVV10+U's own energies.

At Γ:

| ΔE (eV) | Spin | From | To | r² along x, y, z (Å²) | f along x | f along y | f along z | Kind |
| --- | --- | --- | --- | --- | --- | --- | --- | --- |
| 1.415 | 1 | V1 (I p 93%) | C1 (Cr d 72% and I p 24%) | 0.0000, 0.0000, 0.0000 | 0.0000 | 0.0000 | 0.0000 | forbidden |
| 1.525 | 1 | V1 (I p 93%) | C2 (Cr d 69% and I p 28%) | 0.0120, 0.0003, 0.0011 | 0.0048 | 0.0001 | 0.0004 | weak |
| 1.560 | 1 | V1 (I p 93%) | C3 (Cr d 68% and I p 29%) | 0.0000, 0.0000, 0.0000 | 0.0000 | 0.0000 | 0.0000 | forbidden |
| 1.570 | 1 | V1 (I p 93%) | C4 (Cr d 68% and I p 29%) | 0.0000, 0.2049, 0.0089 | 0.0000 | 0.0844 | 0.0037 | allowed |
| 1.591 | 1 | V1 (I p 93%) | C5 (Cr d 67% and I p 30%) | 0.0000, 0.0000, 0.0000 | 0.0000 | 0.0000 | 0.0000 | forbidden |
| 1.608 | 1 | V1 (I p 93%) | C6 (Cr d 67% and I p 30%) | 0.0000, 0.0000, 0.0000 | 0.0000 | 0.0000 | 0.0000 | forbidden |
| 1.608 | 1 | V2 (I p 92%) | C1 (Cr d 72% and I p 24%) | 0.0000, 0.0000, 0.0000 | 0.0000 | 0.0000 | 0.0000 | forbidden |
| 1.617 | 1 | V3 (I p 89%) | C1 (Cr d 72% and I p 24%) | 0.2537, 0.5896, 0.0401 | 0.1077 | 0.2501 | 0.0170 | allowed |
| 1.676 | 1 | V4 (I p 92%) | C1 (Cr d 72% and I p 24%) | 0.0000, 0.0000, 0.0000 | 0.0000 | 0.0000 | 0.0000 | forbidden |
| 1.692 | 1 | V1 (I p 93%) | C7 (Cr d 67% and I p 31%) | 0.0000, 0.0000, 0.0000 | 0.0000 | 0.0000 | 0.0000 | forbidden |
| 1.718 | 1 | V2 (I p 92%) | C2 (Cr d 69% and I p 28%) | 0.0006, 0.0154, 0.0993 | 0.0003 | 0.0069 | 0.0448 | weak |
| 1.727 | 1 | V3 (I p 89%) | C2 (Cr d 69% and I p 28%) | 0.0000, 0.0000, 0.0000 | 0.0000 | 0.0000 | 0.0000 | forbidden |

At (0, 0, 0.5):

| ΔE (eV) | Spin | From | To | r² along x, y, z (Å²) | f along x | f along y | f along z | Kind |
| --- | --- | --- | --- | --- | --- | --- | --- | --- |
| 1.485 | 1 | V1 (I p 93%) | C1 (Cr d 70% and I p 27%) | 0.0000, 0.0000, 0.0000 | 0.0000 | 0.0000 | 0.0000 | forbidden |
| 1.489 | 1 | V1 (I p 93%) | C2 (Cr d 71% and I p 26%) | 0.0215, 0.0025, 0.0018 | 0.0084 | 0.0010 | 0.0007 | weak |
| 1.534 | 1 | V1 (I p 93%) | C3 (Cr d 69% and I p 28%) | 0.0725, 0.2219, 0.0010 | 0.0292 | 0.0893 | 0.0004 | allowed |
| 1.568 | 1 | V1 (I p 93%) | C4 (Cr d 68% and I p 29%) | 0.0000, 0.0000, 0.0000 | 0.0000 | 0.0000 | 0.0000 | forbidden |
| 1.571 | 1 | V1 (I p 93%) | C5 (Cr d 69% and I p 28%) | 0.0000, 0.0000, 0.0000 | 0.0000 | 0.0000 | 0.0000 | forbidden |
| 1.642 | 1 | V1 (I p 93%) | C6 (Cr d 66% and I p 31%) | 0.0000, 0.0000, 0.0000 | 0.0000 | 0.0000 | 0.0000 | forbidden |
| 1.658 | 1 | V1 (I p 93%) | C7 (Cr d 66% and I p 31%) | 0.0534, 0.1049, 0.0012 | 0.0232 | 0.0456 | 0.0005 | weak |
| 1.688 | 1 | V2 (I p 89%) | C1 (Cr d 70% and I p 27%) | 0.0558, 0.0684, 0.0056 | 0.0247 | 0.0303 | 0.0025 | weak |
| 1.692 | 1 | V2 (I p 89%) | C2 (Cr d 71% and I p 26%) | 0.0000, 0.0000, 0.0000 | 0.0000 | 0.0000 | 0.0000 | forbidden |
| 1.737 | 1 | V2 (I p 89%) | C3 (Cr d 69% and I p 28%) | 0.0000, 0.0000, 0.0000 | 0.0000 | 0.0000 | 0.0000 | forbidden |
| 1.771 | 1 | V2 (I p 89%) | C4 (Cr d 68% and I p 29%) | 0.1001, 0.2329, 0.0436 | 0.0465 | 0.1083 | 0.0203 | allowed |
| 1.774 | 1 | V2 (I p 89%) | C5 (Cr d 69% and I p 28%) | 0.1381, 0.1553, 0.0102 | 0.0643 | 0.0723 | 0.0047 | allowed |

The lowest transition, at Γ, goes from I p 93% to Cr d 72% and I p 24%. It is forbidden. The lowest allowed one at the points listed lies 0.119 eV higher, at (0, 0, 0.5).

#### The spectrum

These are rows of VASP's imaginary part, every 0.1 eV and then every 0.5, on the 3×2×2 mesh, from just under the gap, before any shift.

```
  frequency dependent IMAGINARY DIELECTRIC FUNCTION (independent particle, no local field effects) density-density
     E(ev)      X         Y         Z
    1.200000    0.000004    0.000001    0.000000
    1.300000    0.000698    0.000285    0.000057
    1.400000    0.017710    0.013438    0.001495
    1.500000    0.085648    0.135123    0.011566
    1.600000    0.234813    0.438754    0.097080
    1.700000    0.696260    0.909385    0.529499
    1.800000    1.661321    1.909715    1.538568
    1.900000    3.349227    3.070445    3.082676
    2.000000    3.965786    4.243802    4.530225
    2.100000    3.212875    4.737958    4.009286
    2.200000    2.695486    4.281721    2.408637
    2.300000    2.458584    3.907165    1.927190
    2.400000    2.411303    3.340101    2.061625
    2.500000    2.094578    2.397983    1.907585
    2.600000    1.787028    2.168562    1.512623
    2.700000    1.739257    2.096011    1.423417
    2.800000    1.802606    1.958201    1.541252
    2.900000    1.998503    1.914862    1.892563
    3.000000    2.093655    2.304613    2.054350
    3.100000    2.133939    2.364227    1.982803
    3.200000    2.024873    2.198785    2.037868
    3.300000    2.014439    2.312104    1.945607
    3.400000    2.218052    2.877422    1.869196
    3.500000    2.431801    2.968290    2.341712
    3.600000    2.668809    2.919354    2.770181
    3.700000    2.840022    2.927338    2.835701
    3.800000    2.682181    3.262675    3.153756
    3.900000    2.945341    4.016276    3.295520
    4.000000    3.421648    4.094436    3.528425
    4.100000    3.400600    3.454380    3.671854
    4.200000    3.377166    3.238452    3.542519
    4.300000    3.370919    3.051429    3.219210
    4.400000    3.108004    2.857364    2.761145
    4.500000    2.841903    2.854798    2.797846
    4.600000    2.875483    3.063361    2.889223
    4.700000    3.090897    3.140793    2.847412
    4.800000    3.398665    3.299255    2.931484
    4.900000    3.714131    3.540215    3.106450
    5.000000    3.602999    3.375940    3.038293
    5.100000    3.355523    3.024970    2.984464
    5.200000    3.068211    2.710054    2.958324
    5.300000    2.872849    2.462107    2.918278
    5.400000    2.772130    2.359498    2.877940
    5.500000    2.587216    2.330748    2.772520
    5.600000    2.432011    2.288900    2.710169
    5.700000    2.518582    2.426357    2.658575
    5.800000    2.698769    2.706947    2.628273
    5.900000    2.796331    2.728166    2.751845
    6.000000    2.887418    2.644376    2.851634
    6.100000    3.037116    2.561511    2.690014
    6.200000    3.356709    2.707800    2.614321
    6.300000    3.489010    2.988955    2.706318
    6.400000    3.650629    3.202938    2.772303
    6.500000    3.860269    3.552396    2.879285
    6.600000    4.125252    3.946789    2.938719
    6.700000    4.360336    4.073405    2.928015
    6.800000    4.716170    4.146893    3.140205
    6.900000    4.722933    4.362979    3.346725
    7.000000    4.556874    4.516770    3.648073
    7.100000    4.651424    4.460256    3.976228
    7.200000    4.759710    4.398169    3.998305
    7.300000    4.558946    4.378580    3.849080
    7.400000    4.433091    4.271538    3.882649
    7.500000    4.544011    4.403319    4.257980
    7.600000    4.593718    4.355867    4.535449
    7.700000    4.498506    4.365853    4.819681
    7.800000    4.441343    4.360137    5.181109
    7.900000    4.450560    4.309401    5.134491
    8.000000    4.498173    4.110994    5.043906
    8.100000    4.512827    4.024065    5.245049
    8.200000    4.343806    4.071415    5.163825
    8.300000    4.399726    4.175273    5.189414
    8.400000    4.518871    4.057885    5.455671
    8.500000    4.622702    3.987750    5.397650
    8.600000    4.691194    4.356323    5.216971
    8.700000    4.532921    4.457680    5.092991
    8.800000    4.409031    4.419646    4.996399
    8.900000    4.431707    4.584959    5.063325
    9.000000    4.383851    4.522554    5.013216
    9.100000    4.388600    4.611474    4.882046
    9.200000    4.281360    4.575298    4.794694
    9.300000    4.302509    4.571445    4.796698
    9.400000    4.248971    4.547894    4.620035
    9.500000    4.151375    4.394637    4.463459
    9.600000    4.098237    4.309913    4.355527
    9.700000    4.219028    4.215553    4.497344
    9.800000    4.134939    4.169046    4.659669
    9.900000    3.995672    4.062942    4.381299
   10.000000    3.976234    3.998826    4.059716
   10.100000    3.897697    4.033328    3.994274
   10.200000    3.810962    4.034729    3.992605
   10.300000    3.795800    4.037894    3.762537
   10.400000    3.676586    3.930382    3.500532
   10.500000    3.539948    3.714608    3.505772
   10.600000    3.348947    3.619539    3.397600
   10.700000    3.217943    3.442791    3.302739
   10.800000    3.168154    3.194301    3.182928
   10.900000    3.078645    3.112714    3.085950
   11.000000    2.949366    2.983531    2.973442
   11.100000    2.871388    2.798258    2.851006
   11.200000    2.790294    2.678616    2.734932
   11.300000    2.667723    2.590003    2.630419
   11.400000    2.527471    2.569077    2.494058
   11.500000    2.351489    2.508574    2.385933
   12.000000    2.018522    2.054049    1.978581
   12.500000    1.590394    1.681375    1.653852
   13.000000    1.395564    1.397498    1.397620
   13.500000    1.260850    1.311291    1.150373
   14.000000    1.115667    1.200113    0.935192
   14.500000    0.825069    0.929653    0.769986
   15.000000    0.722615    0.762649    0.694865
   15.500000    0.658236    0.698175    0.654604
   16.000000    0.580418    0.621949    0.590100
   16.500000    0.516164    0.541896    0.503891
   17.000000    0.439282    0.454961    0.438762
   17.500000    0.363159    0.377912    0.396490
   18.000000    0.330928    0.339948    0.363325
   18.500000    0.319018    0.302323    0.318230
   19.000000    0.293591    0.281926    0.300969
   19.500000    0.256420    0.251685    0.272468
   20.000000    0.243331    0.238142    0.247726
   20.500000    0.218520    0.232375    0.233005
   21.000000    0.213488    0.226570    0.213333
   21.500000    0.186870    0.189511    0.199408
   22.000000    0.184267    0.190980    0.191397
   22.500000    0.170752    0.165561    0.169857
   23.000000    0.155142    0.150453    0.164645
```

Every transition under 30 eV was moved up by the 0.493 eV that brings the gap to HSE06's, with its dipole kept, and ε₁ was found again. That takes the mean static permittivity from 5.22 to 4.82, with principal values from 4.53 to 4.99.

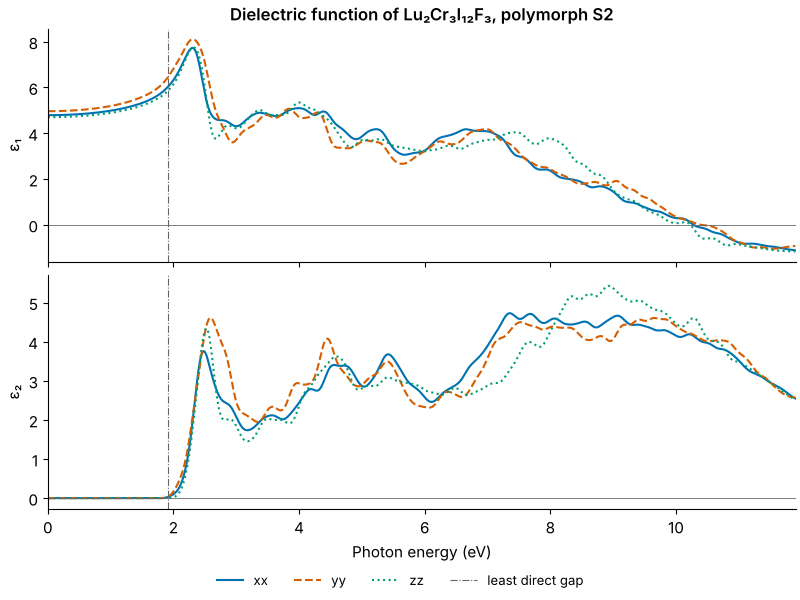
The real (top) and imaginary (bottom) diagonal parts of the dielectric tensor from independent transitions in r²SCAN+rVV10+U, moved up by 0.49 eV to HSE06's gap, smoothed by 0.05 eV.

The table gives the tensor that results, in the axes above, each value as a mean over 0.02 eV. The complex index is n + ik = √ε, the absorption coefficient is α = 4πk/λ, and the reflectance face on is |(√ε − 1)/(√ε + 1)|². In the table n, k and α are those of the mean of the tensor's diagonal, and R is the mean over its three principal polarisations.

| Energy (eV) | ε₁ xx | ε₁ yy | ε₁ zz | ε₁ xy | ε₁ xz | ε₁ yz | ε₂ xx | ε₂ yy | ε₂ zz | ε₂ xy | ε₂ xz | ε₂ yz | n | k | α (1/µm) | R (%) |
| --- | --- | --- | --- | --- | --- | --- | --- | --- | --- | --- | --- | --- | --- | --- | --- | --- |
| 0.0 | 4.79 | 4.96 | 4.70 | 0.07 | 0.18 | -0.06 | 0.00 | 0.00 | 0.00 | 0.00 | 0.00 | 0.00 | 2.194 | 0.000 | 0.00 | 14.0 |
| 0.5 | 4.83 | 5.01 | 4.74 | 0.07 | 0.19 | -0.07 | 0.00 | 0.00 | 0.00 | 0.00 | 0.00 | 0.00 | 2.205 | 0.000 | 0.00 | 14.1 |
| 1.0 | 4.98 | 5.19 | 4.89 | 0.09 | 0.21 | -0.08 | 0.00 | 0.00 | 0.00 | 0.00 | 0.00 | 0.00 | 2.240 | 0.000 | 0.00 | 14.6 |
| 1.1 | 5.03 | 5.24 | 4.93 | 0.09 | 0.22 | -0.08 | 0.00 | 0.00 | 0.00 | 0.00 | 0.00 | 0.00 | 2.252 | 0.000 | 0.00 | 14.8 |
| 1.2 | 5.09 | 5.31 | 4.99 | 0.10 | 0.22 | -0.08 | 0.00 | 0.00 | 0.00 | 0.00 | 0.00 | 0.00 | 2.264 | 0.000 | 0.00 | 15.0 |
| 1.3 | 5.15 | 5.38 | 5.05 | 0.10 | 0.23 | -0.09 | 0.00 | 0.00 | 0.00 | 0.00 | 0.00 | 0.00 | 2.279 | 0.000 | 0.00 | 15.2 |
| 1.4 | 5.23 | 5.47 | 5.12 | 0.11 | 0.24 | -0.09 | 0.00 | 0.00 | 0.00 | 0.00 | 0.00 | 0.00 | 2.297 | 0.000 | 0.00 | 15.5 |
| 1.5 | 5.32 | 5.58 | 5.21 | 0.12 | 0.26 | -0.10 | 0.00 | 0.00 | 0.00 | 0.00 | 0.00 | 0.00 | 2.317 | 0.000 | 0.00 | 15.7 |
| 1.6 | 5.43 | 5.71 | 5.31 | 0.13 | 0.27 | -0.10 | 0.00 | 0.00 | 0.00 | 0.00 | 0.00 | 0.00 | 2.341 | 0.000 | 0.00 | 16.1 |
| 1.7 | 5.56 | 5.87 | 5.44 | 0.15 | 0.29 | -0.11 | 0.00 | 0.00 | 0.00 | 0.00 | 0.00 | 0.00 | 2.371 | 0.000 | 0.00 | 16.5 |
| 1.8 | 5.74 | 6.08 | 5.60 | 0.18 | 0.32 | -0.13 | 0.00 | 0.00 | 0.00 | 0.00 | 0.00 | 0.00 | 2.409 | 0.000 | 0.00 | 17.1 |
| 1.9 | 5.98 | 6.38 | 5.81 | 0.22 | 0.36 | -0.15 | 0.00 | 0.00 | 0.00 | 0.00 | 0.00 | 0.00 | 2.461 | 0.000 | 0.00 | 17.8 |
| 2.0 | 6.30 | 6.82 | 6.11 | 0.29 | 0.42 | -0.19 | 0.09 | 0.14 | 0.01 | 0.06 | 0.01 | -0.01 | 2.532 | 0.016 | 0.33 | 18.8 |
| 2.1 | 6.78 | 7.27 | 6.61 | 0.33 | 0.54 | -0.22 | 0.25 | 0.46 | 0.11 | 0.20 | 0.04 | -0.06 | 2.625 | 0.053 | 1.12 | 20.1 |
| 2.2 | 7.37 | 7.81 | 7.29 | 0.24 | 0.62 | -0.23 | 0.74 | 0.96 | 0.57 | 0.36 | 0.24 | -0.12 | 2.740 | 0.138 | 3.08 | 21.7 |
| 2.3 | 7.86 | 8.19 | 7.83 | -0.03 | 0.51 | -0.18 | 1.82 | 2.02 | 1.64 | 0.33 | 0.40 | -0.20 | 2.840 | 0.321 | 7.49 | 23.5 |
| 2.4 | 7.30 | 7.93 | 7.59 | 0.08 | 0.44 | -0.16 | 3.44 | 3.17 | 3.18 | 0.04 | 0.40 | -0.18 | 2.818 | 0.579 | 14.08 | 24.4 |
| 2.5 | 5.61 | 7.19 | 6.11 | 0.34 | 0.46 | -0.17 | 3.89 | 4.31 | 4.54 | 0.26 | 0.55 | -0.32 | 2.637 | 0.805 | 20.41 | 23.9 |
| 2.6 | 4.76 | 5.70 | 3.94 | 0.11 | 0.28 | 0.09 | 3.18 | 4.73 | 3.94 | 0.63 | 0.68 | -0.36 | 2.347 | 0.841 | 22.16 | 21.1 |
| 2.7 | 4.55 | 4.72 | 3.70 | -0.37 | 0.00 | 0.16 | 2.68 | 4.22 | 2.35 | 0.51 | 0.66 | -0.08 | 2.194 | 0.702 | 19.21 | 18.0 |
| 2.8 | 4.60 | 4.22 | 4.29 | -0.39 | -0.02 | -0.09 | 2.44 | 3.88 | 1.94 | 0.04 | 0.37 | -0.01 | 2.183 | 0.630 | 17.88 | 17.3 |
| 2.9 | 4.42 | 3.55 | 4.36 | -0.12 | 0.12 | -0.09 | 2.40 | 3.28 | 2.07 | -0.04 | 0.46 | -0.25 | 2.117 | 0.609 | 17.91 | 16.3 |
| 3.0 | 4.26 | 3.68 | 4.17 | 0.01 | -0.03 | 0.10 | 2.08 | 2.36 | 1.86 | 0.00 | 0.52 | -0.22 | 2.072 | 0.507 | 15.42 | 14.7 |
| 3.1 | 4.43 | 4.09 | 4.32 | 0.06 | -0.12 | 0.10 | 1.76 | 2.17 | 1.49 | 0.18 | 0.43 | -0.09 | 2.112 | 0.427 | 13.43 | 14.5 |
| 3.2 | 4.69 | 4.22 | 4.68 | -0.10 | -0.13 | 0.02 | 1.73 | 2.08 | 1.44 | 0.21 | 0.32 | -0.06 | 2.167 | 0.404 | 13.10 | 15.1 |
| 3.3 | 4.86 | 4.38 | 4.94 | -0.13 | -0.05 | 0.03 | 1.82 | 1.96 | 1.56 | 0.16 | 0.28 | -0.11 | 2.211 | 0.403 | 13.47 | 15.6 |
| 3.4 | 4.91 | 4.73 | 5.05 | -0.20 | -0.08 | 0.05 | 2.02 | 1.95 | 1.92 | 0.11 | 0.36 | -0.06 | 2.254 | 0.435 | 15.01 | 16.4 |
| 3.5 | 4.83 | 4.82 | 4.81 | -0.21 | -0.18 | -0.03 | 2.10 | 2.29 | 2.05 | -0.04 | 0.26 | -0.03 | 2.247 | 0.478 | 16.95 | 16.6 |
| 3.6 | 4.75 | 4.65 | 4.78 | -0.07 | -0.11 | -0.07 | 2.13 | 2.35 | 1.99 | -0.20 | 0.15 | -0.15 | 2.228 | 0.484 | 17.67 | 16.4 |
| 3.7 | 4.75 | 4.73 | 4.80 | 0.23 | 0.00 | 0.06 | 2.01 | 2.20 | 2.02 | -0.16 | 0.13 | -0.18 | 2.231 | 0.466 | 17.47 | 16.3 |
| 3.8 | 4.97 | 5.09 | 4.81 | 0.38 | 0.08 | 0.08 | 2.03 | 2.37 | 1.92 | 0.16 | 0.21 | -0.06 | 2.274 | 0.464 | 17.86 | 16.8 |
| 3.9 | 5.07 | 5.02 | 5.15 | 0.16 | 0.09 | -0.04 | 2.23 | 2.91 | 1.90 | 0.50 | 0.28 | -0.05 | 2.310 | 0.508 | 20.06 | 17.7 |
| 4.0 | 5.10 | 4.66 | 5.41 | -0.18 | 0.09 | -0.05 | 2.44 | 2.94 | 2.38 | 0.42 | 0.43 | -0.16 | 2.317 | 0.558 | 22.62 | 18.2 |
| 4.1 | 5.06 | 4.66 | 5.17 | -0.28 | -0.14 | 0.06 | 2.69 | 2.90 | 2.76 | 0.23 | 0.49 | -0.24 | 2.308 | 0.603 | 25.05 | 18.5 |
| 4.2 | 4.80 | 4.74 | 5.08 | -0.15 | -0.20 | 0.19 | 2.83 | 2.92 | 2.87 | 0.06 | 0.29 | -0.13 | 2.295 | 0.626 | 26.66 | 18.4 |
| 4.3 | 4.82 | 5.00 | 4.95 | 0.01 | -0.07 | 0.09 | 2.69 | 3.31 | 3.17 | 0.22 | 0.31 | 0.00 | 2.314 | 0.661 | 28.79 | 19.0 |
| 4.4 | 5.02 | 4.60 | 4.72 | -0.16 | -0.18 | 0.00 | 3.00 | 4.07 | 3.32 | 0.43 | 0.44 | -0.08 | 2.311 | 0.749 | 33.42 | 20.0 |
| 4.5 | 4.70 | 3.61 | 4.51 | -0.50 | -0.31 | 0.05 | 3.42 | 4.05 | 3.53 | 0.38 | 0.33 | -0.16 | 2.225 | 0.824 | 37.59 | 20.0 |
| 4.6 | 4.33 | 3.33 | 4.07 | -0.63 | -0.33 | 0.12 | 3.39 | 3.43 | 3.65 | -0.01 | 0.20 | -0.11 | 2.139 | 0.816 | 38.04 | 18.9 |
| 4.7 | 4.18 | 3.38 | 3.68 | -0.39 | -0.23 | 0.08 | 3.39 | 3.25 | 3.53 | -0.25 | 0.13 | -0.09 | 2.098 | 0.808 | 38.49 | 18.2 |
| 4.8 | 3.88 | 3.32 | 3.33 | -0.19 | -0.21 | 0.10 | 3.36 | 3.03 | 3.18 | -0.22 | 0.17 | -0.11 | 2.031 | 0.786 | 38.23 | 17.1 |
| 4.9 | 3.70 | 3.46 | 3.50 | -0.10 | -0.17 | 0.11 | 3.08 | 2.85 | 2.74 | -0.14 | 0.16 | -0.11 | 2.017 | 0.717 | 35.62 | 16.1 |
| 5.0 | 3.84 | 3.65 | 3.74 | -0.07 | -0.15 | 0.16 | 2.83 | 2.87 | 2.81 | -0.06 | 0.25 | -0.09 | 2.054 | 0.690 | 34.95 | 16.2 |
| 5.1 | 4.10 | 3.70 | 3.69 | -0.13 | -0.27 | 0.12 | 2.89 | 3.07 | 2.89 | 0.03 | 0.27 | -0.05 | 2.081 | 0.709 | 36.64 | 16.8 |
| 5.2 | 4.18 | 3.60 | 3.69 | -0.22 | -0.30 | 0.14 | 3.10 | 3.13 | 2.84 | -0.02 | 0.26 | -0.11 | 2.085 | 0.725 | 38.22 | 17.0 |
| 5.3 | 4.17 | 3.61 | 3.78 | -0.23 | -0.45 | 0.23 | 3.43 | 3.32 | 2.95 | -0.08 | 0.26 | -0.08 | 2.108 | 0.767 | 41.21 | 17.8 |
| 5.4 | 3.75 | 3.25 | 3.60 | -0.22 | -0.53 | 0.25 | 3.73 | 3.54 | 3.12 | -0.12 | 0.04 | -0.01 | 2.060 | 0.841 | 46.03 | 18.3 |
| 5.5 | 3.31 | 2.83 | 3.43 | -0.21 | -0.39 | 0.24 | 3.59 | 3.36 | 3.03 | -0.22 | -0.07 | 0.06 | 1.975 | 0.842 | 46.96 | 17.4 |
| 5.6 | 3.10 | 2.65 | 3.40 | -0.10 | -0.37 | 0.23 | 3.34 | 3.01 | 2.98 | -0.27 | -0.02 | 0.12 | 1.924 | 0.808 | 45.84 | 16.4 |
| 5.7 | 3.04 | 2.67 | 3.35 | -0.01 | -0.41 | 0.17 | 3.04 | 2.68 | 2.95 | -0.26 | -0.13 | 0.20 | 1.898 | 0.761 | 43.98 | 15.4 |
| 5.8 | 3.13 | 2.85 | 3.29 | 0.10 | -0.34 | 0.04 | 2.87 | 2.43 | 2.92 | -0.25 | -0.20 | 0.19 | 1.901 | 0.721 | 42.38 | 14.9 |
| 5.9 | 3.16 | 3.06 | 3.24 | 0.25 | -0.28 | 0.01 | 2.77 | 2.35 | 2.88 | -0.08 | -0.29 | 0.11 | 1.909 | 0.700 | 41.83 | 14.7 |
| 6.0 | 3.21 | 3.21 | 3.19 | 0.10 | -0.14 | 0.05 | 2.57 | 2.33 | 2.76 | 0.15 | -0.30 | 0.06 | 1.911 | 0.668 | 40.64 | 14.3 |
| 6.1 | 3.48 | 3.40 | 3.27 | -0.02 | -0.06 | 0.10 | 2.43 | 2.29 | 2.71 | 0.08 | -0.25 | 0.16 | 1.947 | 0.636 | 39.33 | 14.3 |
| 6.2 | 3.76 | 3.65 | 3.29 | -0.03 | -0.02 | -0.04 | 2.53 | 2.46 | 2.66 | 0.13 | -0.19 | 0.22 | 1.993 | 0.640 | 40.19 | 14.9 |
| 6.3 | 3.86 | 3.62 | 3.40 | -0.19 | 0.01 | -0.15 | 2.72 | 2.71 | 2.63 | 0.13 | -0.15 | 0.09 | 2.018 | 0.666 | 42.52 | 15.5 |
| 6.4 | 3.91 | 3.51 | 3.49 | -0.23 | 0.00 | -0.07 | 2.80 | 2.72 | 2.76 | -0.02 | -0.11 | -0.03 | 2.024 | 0.681 | 44.19 | 15.8 |
| 6.5 | 4.00 | 3.52 | 3.35 | -0.22 | 0.01 | 0.01 | 2.89 | 2.64 | 2.85 | -0.08 | -0.10 | 0.00 | 2.025 | 0.690 | 45.46 | 15.9 |
| 6.6 | 4.16 | 3.71 | 3.30 | -0.20 | 0.00 | -0.01 | 3.04 | 2.56 | 2.68 | -0.19 | -0.06 | 0.04 | 2.044 | 0.675 | 45.16 | 15.9 |
| 6.7 | 4.17 | 4.00 | 3.49 | 0.01 | -0.03 | -0.03 | 3.36 | 2.71 | 2.61 | -0.22 | -0.10 | 0.03 | 2.089 | 0.692 | 47.01 | 16.6 |
| 6.8 | 4.10 | 4.11 | 3.59 | 0.03 | 0.06 | -0.04 | 3.50 | 3.01 | 2.71 | 0.02 | -0.11 | 0.00 | 2.112 | 0.728 | 50.17 | 17.3 |
| 6.9 | 4.10 | 4.15 | 3.66 | -0.16 | 0.05 | 0.01 | 3.67 | 3.23 | 2.77 | 0.03 | 0.00 | -0.04 | 2.131 | 0.756 | 52.89 | 17.8 |
| 7.0 | 4.09 | 4.21 | 3.72 | -0.27 | -0.02 | 0.05 | 3.88 | 3.57 | 2.88 | -0.07 | -0.05 | 0.03 | 2.155 | 0.799 | 56.69 | 18.6 |
| 7.1 | 3.99 | 4.02 | 3.70 | -0.24 | 0.05 | 0.02 | 4.16 | 3.98 | 2.95 | -0.26 | -0.11 | 0.06 | 2.154 | 0.858 | 61.73 | 19.3 |
| 7.2 | 3.87 | 3.69 | 3.83 | -0.15 | 0.16 | -0.06 | 4.39 | 4.08 | 2.94 | -0.30 | 0.00 | 0.10 | 2.141 | 0.888 | 64.82 | 19.6 |
| 7.3 | 3.57 | 3.62 | 4.01 | -0.04 | 0.03 | -0.13 | 4.72 | 4.15 | 3.15 | -0.42 | 0.09 | 0.00 | 2.146 | 0.934 | 69.12 | 20.4 |
| 7.4 | 3.11 | 3.45 | 4.02 | 0.18 | 0.05 | -0.06 | 4.72 | 4.38 | 3.37 | -0.35 | -0.04 | -0.08 | 2.119 | 0.981 | 73.56 | 20.9 |
| 7.5 | 2.97 | 3.15 | 4.06 | 0.27 | 0.17 | -0.03 | 4.55 | 4.51 | 3.67 | -0.18 | 0.09 | -0.07 | 2.101 | 1.010 | 76.74 | 21.2 |
| 7.6 | 2.93 | 2.85 | 3.84 | 0.18 | 0.05 | 0.01 | 4.65 | 4.47 | 3.97 | 0.03 | 0.26 | -0.10 | 2.076 | 1.051 | 80.92 | 21.5 |
| 7.7 | 2.62 | 2.73 | 3.56 | 0.02 | -0.19 | 0.03 | 4.74 | 4.40 | 4.00 | 0.03 | 0.22 | -0.06 | 2.033 | 1.078 | 84.11 | 21.7 |
| 7.8 | 2.39 | 2.55 | 3.49 | -0.05 | -0.23 | 0.06 | 4.55 | 4.37 | 3.86 | -0.05 | -0.04 | -0.11 | 1.989 | 1.071 | 84.63 | 21.3 |
| 7.9 | 2.42 | 2.52 | 3.75 | -0.08 | -0.01 | 0.14 | 4.45 | 4.27 | 3.91 | -0.11 | -0.10 | -0.03 | 2.002 | 1.052 | 84.21 | 21.1 |
| 8.0 | 2.39 | 2.45 | 3.78 | -0.03 | -0.01 | 0.14 | 4.57 | 4.40 | 4.28 | -0.25 | 0.03 | 0.03 | 2.017 | 1.094 | 88.72 | 21.9 |
| 8.1 | 2.14 | 2.26 | 3.68 | 0.13 | -0.03 | 0.11 | 4.60 | 4.36 | 4.57 | -0.22 | -0.02 | 0.12 | 1.993 | 1.131 | 92.89 | 22.4 |
| 8.2 | 2.03 | 2.17 | 3.52 | 0.12 | 0.03 | 0.00 | 4.46 | 4.36 | 4.83 | -0.14 | -0.01 | 0.16 | 1.974 | 1.152 | 95.77 | 22.6 |
| 8.3 | 2.00 | 2.04 | 3.19 | 0.15 | 0.06 | -0.10 | 4.44 | 4.37 | 5.19 | -0.13 | 0.04 | 0.04 | 1.958 | 1.191 | 100.20 | 23.1 |
| 8.4 | 1.96 | 1.82 | 2.74 | 0.13 | 0.09 | -0.02 | 4.45 | 4.30 | 5.12 | -0.03 | 0.12 | -0.02 | 1.907 | 1.211 | 103.09 | 23.1 |
| 8.5 | 1.87 | 1.77 | 2.69 | 0.05 | 0.01 | 0.01 | 4.51 | 4.11 | 5.06 | -0.08 | 0.22 | -0.01 | 1.889 | 1.206 | 103.93 | 22.9 |
| 8.6 | 1.68 | 1.83 | 2.47 | 0.13 | -0.09 | 0.01 | 4.52 | 4.03 | 5.26 | -0.10 | 0.24 | 0.01 | 1.871 | 1.229 | 107.16 | 23.2 |
| 8.7 | 1.62 | 1.89 | 2.19 | 0.11 | -0.20 | 0.00 | 4.34 | 4.07 | 5.14 | -0.03 | 0.21 | 0.03 | 1.844 | 1.224 | 107.94 | 23.0 |
| 8.8 | 1.70 | 1.80 | 2.21 | 0.06 | -0.30 | -0.04 | 4.41 | 4.18 | 5.22 | -0.03 | 0.19 | -0.05 | 1.855 | 1.240 | 110.59 | 23.4 |
| 8.9 | 1.61 | 1.67 | 1.90 | 0.02 | -0.42 | 0.09 | 4.53 | 4.04 | 5.46 | -0.09 | -0.02 | -0.07 | 1.832 | 1.276 | 115.14 | 24.0 |
| 9.0 | 1.47 | 1.91 | 1.48 | 0.10 | -0.26 | 0.15 | 4.63 | 4.00 | 5.38 | -0.19 | -0.22 | 0.06 | 1.812 | 1.289 | 117.60 | 24.2 |
| 9.1 | 1.19 | 1.90 | 1.27 | 0.21 | -0.11 | 0.03 | 4.69 | 4.38 | 5.21 | -0.10 | -0.16 | 0.18 | 1.793 | 1.327 | 122.35 | 25.0 |
| 9.2 | 0.99 | 1.60 | 1.14 | 0.16 | -0.13 | -0.10 | 4.51 | 4.44 | 5.08 | -0.05 | -0.18 | 0.10 | 1.744 | 1.341 | 125.08 | 25.3 |
| 9.3 | 0.98 | 1.57 | 1.07 | 0.20 | 0.01 | -0.10 | 4.41 | 4.43 | 5.00 | -0.05 | -0.21 | 0.01 | 1.729 | 1.335 | 125.79 | 25.1 |
| 9.4 | 0.89 | 1.38 | 0.95 | 0.21 | 0.11 | -0.06 | 4.45 | 4.60 | 5.07 | 0.02 | -0.06 | -0.04 | 1.718 | 1.371 | 130.63 | 25.9 |
| 9.5 | 0.77 | 1.18 | 0.68 | 0.15 | -0.01 | -0.03 | 4.39 | 4.50 | 4.99 | 0.05 | 0.06 | -0.05 | 1.671 | 1.385 | 133.31 | 26.2 |
| 9.6 | 0.65 | 1.12 | 0.56 | 0.15 | -0.11 | 0.01 | 4.36 | 4.60 | 4.87 | 0.04 | 0.00 | -0.07 | 1.651 | 1.396 | 135.81 | 26.5 |
| 9.7 | 0.60 | 0.86 | 0.46 | 0.13 | -0.11 | 0.07 | 4.27 | 4.59 | 4.80 | 0.05 | -0.11 | -0.02 | 1.618 | 1.406 | 138.25 | 26.7 |
| 9.8 | 0.52 | 0.74 | 0.30 | 0.14 | -0.01 | 0.04 | 4.31 | 4.58 | 4.78 | 0.10 | -0.13 | 0.04 | 1.598 | 1.426 | 141.64 | 27.2 |
| 9.9 | 0.36 | 0.48 | 0.11 | 0.04 | 0.04 | 0.01 | 4.24 | 4.54 | 4.61 | 0.11 | -0.08 | 0.02 | 1.548 | 1.442 | 144.68 | 27.8 |
| 10.0 | 0.28 | 0.36 | 0.06 | 0.04 | 0.05 | -0.02 | 4.15 | 4.39 | 4.46 | 0.05 | -0.02 | 0.02 | 1.512 | 1.433 | 145.25 | 27.7 |
| 10.1 | 0.30 | 0.24 | 0.10 | 0.04 | 0.03 | -0.01 | 4.10 | 4.29 | 4.35 | 0.02 | 0.01 | -0.05 | 1.495 | 1.421 | 145.50 | 27.5 |
| 10.2 | 0.17 | 0.19 | 0.13 | 0.06 | 0.03 | 0.07 | 4.22 | 4.22 | 4.51 | 0.02 | 0.05 | -0.03 | 1.497 | 1.442 | 149.04 | 28.0 |
| 10.3 | -0.06 | 0.06 | -0.26 | 0.08 | -0.05 | 0.08 | 4.12 | 4.17 | 4.66 | 0.02 | 0.10 | 0.02 | 1.455 | 1.483 | 154.83 | 29.2 |
| 10.4 | -0.12 | -0.01 | -0.61 | 0.05 | -0.14 | 0.07 | 3.99 | 4.06 | 4.35 | 0.03 | 0.03 | 0.08 | 1.396 | 1.481 | 156.15 | 29.6 |
| 10.5 | -0.20 | -0.03 | -0.61 | 0.08 | -0.12 | -0.01 | 3.98 | 4.00 | 4.05 | -0.06 | -0.06 | 0.09 | 1.368 | 1.465 | 155.91 | 29.5 |
| 10.6 | -0.35 | -0.09 | -0.57 | 0.20 | -0.09 | -0.01 | 3.88 | 4.03 | 4.01 | 0.01 | -0.07 | 0.04 | 1.352 | 1.470 | 157.95 | 29.8 |
| 10.7 | -0.37 | -0.23 | -0.76 | 0.20 | -0.06 | 0.01 | 3.81 | 4.03 | 3.98 | 0.12 | -0.08 | 0.06 | 1.326 | 1.487 | 161.24 | 30.5 |
| 10.8 | -0.53 | -0.40 | -0.93 | 0.12 | -0.04 | -0.03 | 3.79 | 4.03 | 3.73 | 0.21 | -0.05 | 0.07 | 1.281 | 1.503 | 164.52 | 31.5 |
| 10.9 | -0.66 | -0.65 | -0.84 | 0.00 | -0.09 | -0.04 | 3.67 | 3.92 | 3.49 | 0.19 | -0.07 | 0.05 | 1.233 | 1.497 | 165.41 | 31.8 |
| 11.0 | -0.79 | -0.75 | -0.84 | -0.04 | -0.03 | -0.05 | 3.52 | 3.71 | 3.50 | 0.12 | -0.15 | 0.05 | 1.199 | 1.493 | 166.45 | 32.1 |
| 11.1 | -0.84 | -0.85 | -0.92 | -0.03 | 0.02 | -0.06 | 3.33 | 3.61 | 3.38 | 0.08 | -0.06 | 0.03 | 1.157 | 1.487 | 167.25 | 32.6 |
| 11.2 | -0.82 | -0.99 | -0.96 | -0.02 | -0.04 | -0.07 | 3.22 | 3.42 | 3.29 | 0.05 | -0.09 | 0.01 | 1.120 | 1.476 | 167.55 | 32.9 |
| 11.3 | -0.84 | -0.99 | -1.01 | 0.01 | 0.02 | -0.06 | 3.16 | 3.19 | 3.17 | 0.04 | -0.12 | -0.04 | 1.087 | 1.459 | 167.09 | 32.9 |
| 11.4 | -0.92 | -0.98 | -1.04 | 0.03 | 0.06 | -0.01 | 3.07 | 3.11 | 3.08 | 0.07 | -0.08 | -0.03 | 1.063 | 1.452 | 167.76 | 33.2 |
| 11.5 | -0.94 | -1.05 | -1.09 | 0.00 | 0.06 | -0.02 | 2.95 | 2.96 | 2.97 | 0.11 | -0.04 | -0.02 | 1.026 | 1.442 | 168.11 | 33.6 |
| 11.6 | -0.97 | -1.04 | -1.13 | -0.07 | 0.02 | 0.01 | 2.87 | 2.79 | 2.85 | 0.08 | -0.01 | -0.04 | 0.995 | 1.427 | 167.77 | 33.8 |
| 11.7 | -1.03 | -1.00 | -1.14 | -0.03 | 0.00 | 0.05 | 2.78 | 2.67 | 2.73 | 0.01 | -0.05 | 0.00 | 0.967 | 1.411 | 167.35 | 34.0 |
| 11.8 | -1.08 | -0.94 | -1.16 | 0.00 | 0.04 | 0.02 | 2.65 | 2.59 | 2.62 | 0.04 | -0.04 | 0.07 | 0.940 | 1.394 | 166.68 | 34.1 |
| 11.9 | -1.12 | -0.93 | -1.17 | -0.02 | 0.01 | -0.05 | 2.52 | 2.57 | 2.49 | 0.05 | -0.04 | 0.05 | 0.915 | 1.382 | 166.73 | 34.4 |
| 12.0 | -1.09 | -0.97 | -1.15 | -0.04 | 0.04 | -0.05 | 2.35 | 2.50 | 2.38 | 0.04 | -0.08 | 0.00 | 0.885 | 1.362 | 165.62 | 34.6 |
| 12.5 | -1.03 | -0.99 | -0.99 | -0.03 | 0.12 | -0.01 | 2.01 | 2.05 | 1.98 | 0.06 | 0.05 | -0.07 | 0.789 | 1.275 | 161.54 | 34.7 |
| 13.0 | -0.88 | -0.87 | -1.00 | 0.01 | -0.01 | -0.01 | 1.59 | 1.68 | 1.65 | 0.00 | 0.05 | 0.00 | 0.694 | 1.183 | 155.83 | 35.0 |
| 13.5 | -0.73 | -0.69 | -0.84 | 0.03 | -0.01 | 0.02 | 1.39 | 1.40 | 1.39 | 0.01 | 0.03 | -0.01 | 0.644 | 1.081 | 147.91 | 33.4 |
| 14.0 | -0.57 | -0.55 | -0.71 | 0.03 | -0.05 | 0.00 | 1.26 | 1.31 | 1.15 | 0.01 | -0.01 | 0.01 | 0.621 | 0.997 | 141.44 | 31.6 |
| 14.5 | -0.65 | -0.68 | -0.62 | 0.00 | -0.02 | -0.02 | 1.11 | 1.19 | 0.93 | 0.03 | 0.01 | 0.00 | 0.552 | 0.976 | 143.44 | 34.4 |
| 15.0 | -0.50 | -0.54 | -0.47 | -0.01 | -0.04 | 0.00 | 0.83 | 0.93 | 0.77 | 0.03 | -0.02 | -0.02 | 0.489 | 0.861 | 130.94 | 34.0 |
| 15.5 | -0.40 | -0.42 | -0.34 | -0.01 | 0.00 | 0.01 | 0.72 | 0.76 | 0.69 | 0.02 | -0.03 | 0.01 | 0.467 | 0.777 | 122.01 | 32.2 |
| 16.0 | -0.27 | -0.29 | -0.24 | 0.00 | -0.02 | 0.00 | 0.66 | 0.70 | 0.65 | 0.01 | -0.03 | 0.00 | 0.477 | 0.703 | 113.95 | 28.7 |
| 16.5 | -0.24 | -0.25 | -0.17 | -0.03 | 0.01 | 0.00 | 0.58 | 0.62 | 0.59 | 0.02 | -0.01 | -0.01 | 0.456 | 0.654 | 109.40 | 28.4 |
| 17.0 | -0.15 | -0.19 | -0.12 | -0.02 | 0.01 | 0.01 | 0.51 | 0.54 | 0.50 | 0.01 | -0.01 | 0.01 | 0.440 | 0.589 | 101.56 | 27.2 |
| 17.5 | -0.08 | -0.10 | -0.04 | -0.02 | 0.00 | 0.01 | 0.44 | 0.45 | 0.44 | 0.01 | -0.01 | 0.00 | 0.434 | 0.512 | 90.74 | 25.1 |
| 18.0 | 0.01 | -0.03 | 0.02 | -0.01 | 0.00 | 0.00 | 0.36 | 0.38 | 0.40 | 0.00 | 0.00 | 0.01 | 0.436 | 0.434 | 79.17 | 22.5 |
| 18.5 | 0.09 | 0.05 | 0.08 | -0.02 | 0.00 | 0.00 | 0.33 | 0.34 | 0.36 | 0.00 | 0.00 | 0.00 | 0.462 | 0.372 | 69.79 | 18.8 |
| 19.0 | 0.14 | 0.12 | 0.14 | 0.00 | 0.00 | 0.00 | 0.32 | 0.30 | 0.32 | 0.00 | -0.01 | 0.00 | 0.487 | 0.321 | 61.91 | 15.9 |
| 19.5 | 0.19 | 0.17 | 0.20 | -0.01 | 0.00 | 0.00 | 0.29 | 0.28 | 0.30 | -0.01 | 0.00 | 0.00 | 0.514 | 0.284 | 56.05 | 13.4 |
| 20.0 | 0.24 | 0.22 | 0.23 | -0.01 | 0.00 | 0.00 | 0.26 | 0.25 | 0.27 | 0.00 | 0.00 | 0.00 | 0.535 | 0.243 | 49.26 | 11.4 |
| 20.5 | 0.27 | 0.26 | 0.27 | 0.00 | 0.00 | 0.00 | 0.24 | 0.24 | 0.25 | -0.01 | -0.01 | 0.00 | 0.562 | 0.216 | 44.88 | 9.6 |
| 21.0 | 0.30 | 0.31 | 0.31 | 0.00 | 0.00 | 0.00 | 0.22 | 0.23 | 0.23 | 0.00 | 0.01 | 0.00 | 0.587 | 0.194 | 41.27 | 8.2 |
| 21.5 | 0.34 | 0.33 | 0.34 | 0.00 | 0.00 | 0.01 | 0.21 | 0.23 | 0.21 | 0.01 | 0.00 | 0.00 | 0.607 | 0.179 | 39.01 | 7.1 |
| 22.0 | 0.37 | 0.36 | 0.37 | -0.01 | 0.00 | 0.00 | 0.19 | 0.19 | 0.20 | 0.00 | 0.00 | 0.00 | 0.625 | 0.154 | 34.25 | 6.2 |
| 22.5 | 0.40 | 0.39 | 0.40 | -0.01 | 0.00 | 0.00 | 0.18 | 0.19 | 0.19 | 0.00 | 0.00 | 0.00 | 0.645 | 0.146 | 33.38 | 5.4 |
| 23.0 | 0.43 | 0.41 | 0.42 | -0.01 | -0.01 | 0.00 | 0.17 | 0.17 | 0.17 | 0.00 | 0.00 | 0.00 | 0.661 | 0.128 | 29.77 | 4.7 |
| 23.5 | 0.44 | 0.43 | 0.44 | -0.01 | 0.00 | 0.00 | 0.15 | 0.15 | 0.16 | 0.00 | 0.00 | 0.00 | 0.673 | 0.116 | 27.67 | 4.3 |

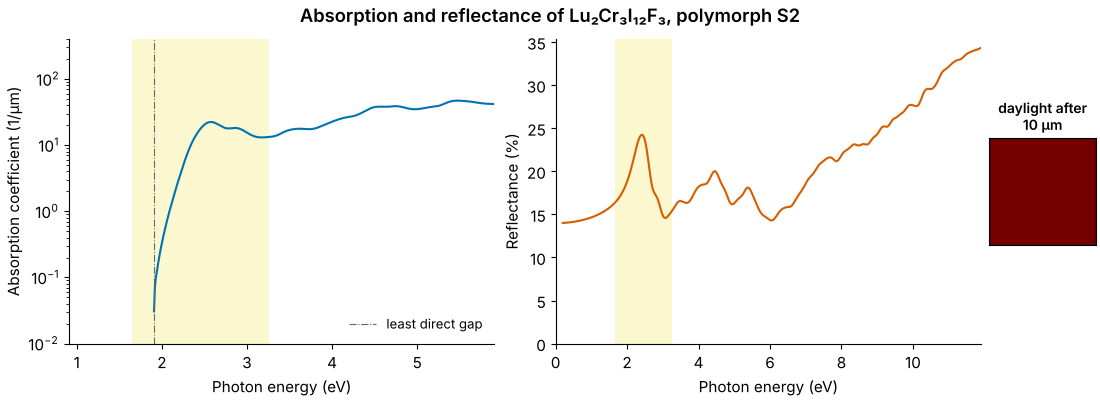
The absorption coefficient of the mean permittivity (left), and the reflectance face on as a mean over polarisations, smoothed by 0.05 eV (middle), moved up by 0.49 eV to HSE06's gap. Yellow marks the visible range. The square is the colour of daylight after 10 µm of the crystal, with no loss to reflection.

Daylight that has passed 10 µm of the crystal has the CIELAB coordinates L* 18, a* 59, b* 31, which is dark red. With no shift it has L* 0, a* 0, b* 0, which is black. Daylight and the eye are the CIE's standards, D65 and the observer of 1931.

These are the most prominent peaks of the mean ε₂ between bands below 12 eV, after smoothing by 0.1 eV. The shares are those of the transitions within 0.25 eV of each, by the shells on which they start and end.

| Energy (eV) | ε₂ | Largest shares |
| --- | --- | --- |
| 2.54 | 3.79 | I p → Cr d 59% and I p → I p 28% |
| 4.52 | 3.53 | I p → Cr d 71% and Cr d → Cr d 8% |
| 5.42 | 3.33 | I p → Cr d 40%, I p → Lu d 22% and Cr d → Cr d 9% |
| 9.10 | 4.70 | I p → I d 24%, I p → Lu d 18% and I p → I p 11% |

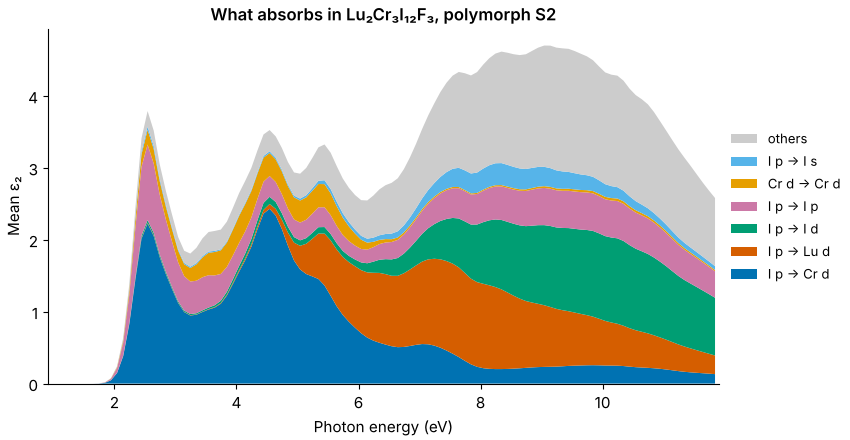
The mean ε₂, moved up by 0.49 eV to HSE06's gap, smoothed by 0.1 eV and split by the shells on which its transitions start and end. The shares are those at the coarser mesh's points, by the states' weights in the atoms' spheres.

#### Energy loss and films

A fast electron loses energy in proportion to −Im(1/ε), which peaks at a plasmon, where ε₁ passes through zero. A peak at which ε₁ stays far from zero comes from transitions between bands, and the main plasmon can lie above the range shown. Local fields, which are left out, move such peaks, and transitions above 30 eV count here only by their static part.

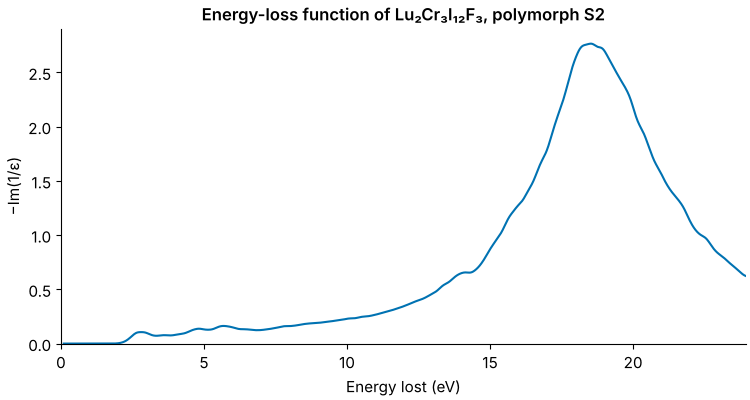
The loss function of the mean permittivity, as fast electrons would see it at small angles, moved up by 0.49 eV to HSE06's gap, smoothed by 0.1 eV.

| Peak (eV) | −Im(1/ε) | ε₁ there | ε₂ there |
| --- | --- | --- | --- |
| 18.52 | 2.77 | 0.08 | 0.34 |

A free-standing film of thickness d passes the share |(1 − r²) e^(iδ) / (1 − r² e^(2iδ))|² of the light, with r = (√ε − 1)/(√ε + 1) and δ = 2π √ε d/λ. The table gives it in %, for the mean permittivity.

| Wavelength (nm) | 50 nm | 200 nm | 1000 nm |
| --- | --- | --- | --- |
| 193 | 8.7 | 0.0 | 0.0 |
| 248 | 14.4 | 0.1 | 0.0 |
| 355 | 29.9 | 2.5 | 0.0 |
| 405 | 34.0 | 4.7 | 0.0 |
| 486 | 19.6 | 0.8 | 0.0 |
| 589 | 42.9 | 53.3 | 21.8 |
| 656 | 52.8 | 48.8 | 48.9 |
| 1064 | 76.0 | 85.4 | 71.1 |
| 1550 | 87.0 | 57.3 | 88.7 |
| 2500 | 94.6 | 62.0 | 74.1 |

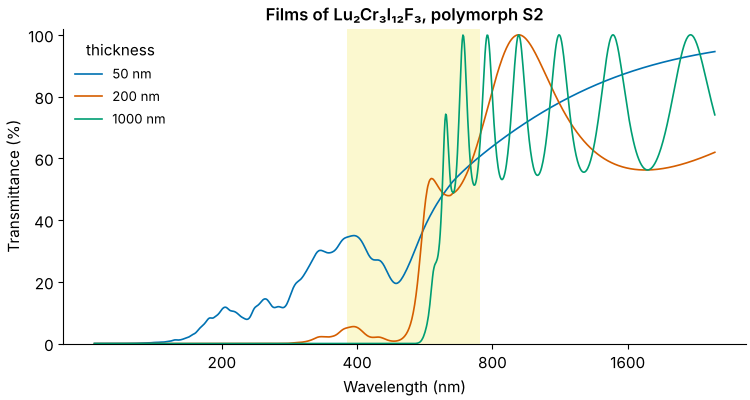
The transmittance of free-standing films of fine grains, with their interference fringes, moved up by 0.49 eV to HSE06's gap. Yellow marks the visible range.

#### Refractive index

Under the gap the principal indices are the roots of the tensor's eigenvalues, and the birefringence is the greatest less the least. The lattice's part, which lowers the index in the infrared, is left out.

| Wavelength (nm) | Least | Middle | Greatest | Mean | Birefringence |
| --- | --- | --- | --- | --- | --- |
| 1064 | 2.182 | 2.288 | 2.306 | 2.259 | 0.124 |
| 1550 | 2.152 | 2.249 | 2.265 | 2.222 | 0.112 |
| 2500 | 2.138 | 2.231 | 2.245 | 2.204 | 0.107 |
| 5000 | 2.131 | 2.222 | 2.236 | 2.197 | 0.105 |

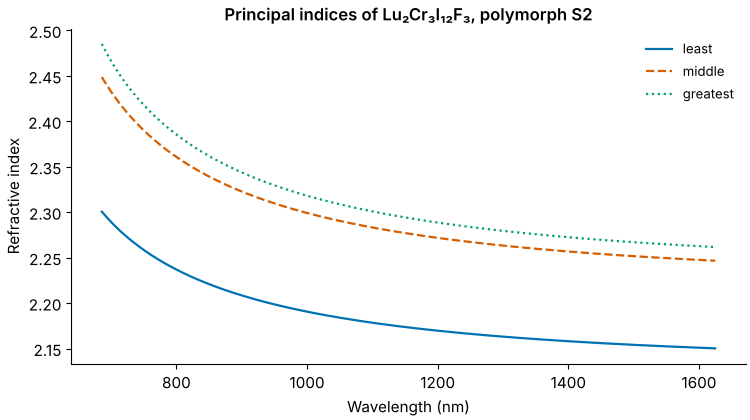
The three principal refractive indices where the crystal doesn't absorb by direct transitions, moved up by 0.49 eV to HSE06's gap. The lattice's part is left out.

Up to 1.43 eV the mean permittivity fits Sellmeier's form n² = 3.2926 + 1.5234 λ²/(λ² − 0.18129), with λ in µm, and misses by 2.5e-04 as a root mean square. From it come the group index, n − λ dn/dλ, and the dispersion of the group velocity, λ³/(2πc²) d²n/dλ². The lattice's part, which turns the dispersion negative in the infrared, is left out.

| Wavelength (nm) | Index | Group index | Dispersion (fs²/mm) |
| --- | --- | --- | --- |
| 1064 | 2.260 | 2.413 | 1066 |
| 1550 | 2.223 | 2.283 | 548 |
| 2500 | 2.205 | 2.226 | 293 |

#### As a solar absorber

A film of thickness d with a mirror behind it absorbs the share 1 − exp(−2αd) of each energy in the standard spectrum AM1.5G (ASTM G173, 1000 W/m²), which gives its short-circuit current J. Its dark current is taken as the emission of a perfect absorber with its gap of 1.9077 eV, without spin–orbit coupling, at 300 K: J₀ = 2πq (kT)³ (x² + 2x + 2) exp(−x)/(h³c²) = 1.37e-26 mA/cm², with q the electron's charge and x the gap over kT. So a weak edge lowers the current, and isn't allowed to raise the open-circuit voltage, V = kT ln(J/J₀ + 1)/q. The efficiency is the greatest power on the diode's curve, J × V × the fill factor, over the sunlight's. All the sunlight above the gap would give 16.8 mA/cm² and 24.8%, which is Shockley and Queisser's limit. Defects, reflection and transport are left out.

| Thickness (nm) | J (mA/cm²) | Share of the light above the gap (%) | V (V) | Fill factor | Efficiency (%) |
| --- | --- | --- | --- | --- | --- |
| 50 | 8.31 | 50 | 1.594 | 0.918 | 12.2 |
| 100 | 10.49 | 63 | 1.600 | 0.918 | 15.4 |
| 200 | 11.93 | 71 | 1.604 | 0.918 | 17.6 |
| 500 | 13.47 | 80 | 1.607 | 0.919 | 19.9 |
| 1000 | 14.50 | 86 | 1.609 | 0.919 | 21.4 |
| 2000 | 15.37 | 92 | 1.610 | 0.919 | 22.7 |
| 5000 | 16.20 | 97 | 1.612 | 0.919 | 24.0 |

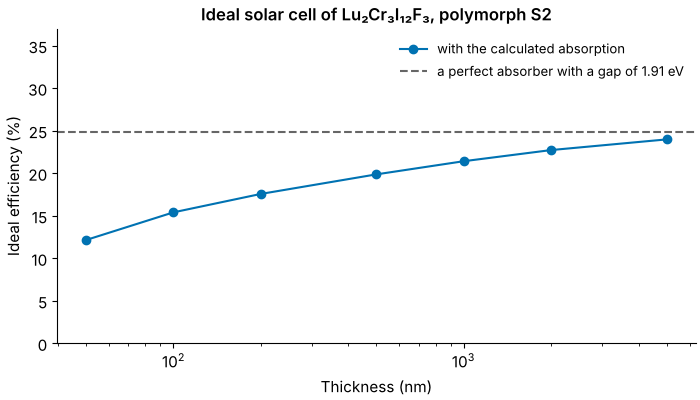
An ideal solar cell's efficiency against the film's thickness, with two passes of the light and a perfect absorber's dark current.

#### Error bars

Each value was found again from the coarser mesh's spectrum, and with the gap raised by its own error bar. Its error bar is the root of the sum of the two changes' squares. That covers the sampling of the Brillouin zone alone. The last column has each value with r²SCAN+rVV10+U's own gap, and so shows how much it hangs on the functional. Neither covers excitons, local fields or the lattice's motion.

|  | Finer mesh | Coarser mesh | Gap raised by its error bar | ± | With no shift |
| --- | --- | --- | --- | --- | --- |
| Mean electronic permittivity after the shift | 4.816 | 4.882 | 4.792 | 0.071 | 5.224 |
| Least principal permittivity | 4.534 | 4.598 | 4.513 | 0.068 | 4.882 |
| Greatest principal permittivity | 4.986 | 5.027 | 4.961 | 0.048 | 5.434 |
| Mean index at 1064 nm | 2.2590 | 2.2766 | 2.2516 | 0.0190 | 2.4038 |
| Birefringence at 1064 nm without local fields | 0.1241 | 0.1128 | 0.1223 | 0.0115 | 0.1657 |
| Energy at which absorption first reaches 1 per µm (eV) | 2.089 | 2.023 | 2.120 | 0.073 | 1.622 |
| Absorption 0.5 eV above the least direct gap (1/µm) | 14.61 | 16.70 | 14.82 | 2.11 | 11.50 |
| Absorption 1 eV above the least direct gap (1/µm) | 17.79 | 17.76 | 18.02 | 0.23 | 14.55 |
| Ideal solar efficiency of a 500 nm film (%) | 19.87 | 21.34 | 19.28 | 1.58 | 26.81 |
| Ideal solar efficiency of a 2 µm film (%) | 22.73 | 23.37 | 22.04 | 0.94 | 30.24 |
| Solar limit of a perfect absorber with the same gap (%) | 24.84 | 24.84 | 24.12 | 0.72 | 33.22 |
| Reflectance at 589 nm (%) | 20.14 | 21.00 | 19.64 | 1.00 | 21.35 |

The error bar of HSE06's gaps is the 0.0326 eV between its two meshes, and covers the mesh alone.

#### Limits

The shift rests on HSE06. Another hybrid can give another gap, which the error bars don't cover.

Local fields differ between the axes, so they can change the birefringence by far more than its error bar here. A self-consistent response to a field includes them, and this spectrum doesn't.

Gaussians at a few k-points give the absorption just above the edge as separate bumps, and what they spill under the least direct gap is cut from ε₂ but kept in ε₁. So the onset and any thin film's efficiency are rough.

Transitions within an open shell (d–d or f–f), which are weak but can set a crystal's colour, aren't described by independent electrons. Nor are the multiplets and the pull of a hole left in such a shell, so an edge that starts on one is rough.



Further known sources of error: the limited number of empty bands.

## Carrier masses of Lu2Cr3I12F3 (S2)

The bands are VASP's, in r²SCAN, with a Hubbard U where the polymorph has one.

The values are those of state S2, which stands for the polymorph.

### The bands

The cell, in Å, is the one relaxed in r²SCAN+rVV10, with 40 atoms. Tensors below are in its Cartesian frame, directions in square brackets are the nearest short multiples of its vectors, within 8°, and k-points are fractions of its reciprocal vectors.

```
   10.5929     0.0093    -0.0278
    4.2525    10.9824    -0.0065
    3.1287     1.0542    11.8804
```

The density was found in r²SCAN+U without spin–orbit coupling, in VASP, with plane waves to 500 eV on a 3×3×3 mesh. rVV10, which serves the forces, is left out. U − J is 2 eV on Cr d, as fixed by matching HSE06's moment in this compound. The moments were started parallel, as in the lowest of the calculated orders that fit this cell, and the cell ended with 18.0 μB. That state is kept at every temperature. That parts the two spins' edges by 180 meV for holes and over 1.2 eV for electrons. Once heat disorders the moments both spins would count alike, which can double a band's effective density of states and add up to (k/e) ln 2 to the size of its Seebeck coefficient.

VASP printed these iterations, with the energy, its change and the residuals:

```
       N       E                     dE             d eps       ncg     rms          rms(c)
DAV:   1     0.615310567922E+04    0.61531E+04   -0.13037E+05 23850   0.284E+03
DAV:   2     0.143169683161E+04   -0.47214E+04   -0.41116E+04 20235   0.121E+03
DAV:   3    -0.494100393278E+03   -0.19258E+04   -0.17831E+04 25185   0.565E+02
DAV:   4    -0.959262870457E+03   -0.46516E+03   -0.44901E+03 27690   0.275E+02
DAV:   5    -0.101159846562E+04   -0.52336E+02   -0.50748E+02 27870   0.100E+02
DAV:   6    -0.101825926965E+04   -0.66608E+01   -0.64569E+01 28470   0.370E+01    0.490E+01
DAV:   7    -0.910546281500E+03    0.10771E+03   -0.12160E+02 25335   0.740E+01    0.289E+01
DAV:   8    -0.913207966227E+03   -0.26617E+01   -0.27246E+01 27120   0.327E+01    0.221E+01
DAV:   9    -0.914497062594E+03   -0.12891E+01   -0.87229E+00 27795   0.235E+01    0.133E+01
DAV:  10    -0.914868795792E+03   -0.37173E+00   -0.53430E+00 27810   0.162E+01    0.710E+00
DAV:  11    -0.915142674101E+03   -0.27388E+00   -0.20850E+00 23685   0.110E+01    0.432E+00
DAV:  12    -0.915160859446E+03   -0.18185E-01   -0.19332E+00 24735   0.109E+01    0.202E+00
DAV:  13    -0.915176877802E+03   -0.16018E-01   -0.36631E-01 24225   0.529E+00    0.125E+00
DAV:  14    -0.915180320740E+03   -0.34429E-02   -0.12725E-01 26970   0.170E+00    0.102E+00
DAV:  15    -0.915182624995E+03   -0.23043E-02   -0.49877E-02 27060   0.122E+00    0.573E-01
DAV:  16    -0.915186986749E+03   -0.43618E-02   -0.33145E-02 26685   0.662E-01    0.384E-01
DAV:  17    -0.915186441485E+03    0.54526E-03   -0.51625E-03 20175   0.394E-01    0.298E-01
DAV:  18    -0.915185530053E+03    0.91143E-03   -0.45314E-03 18750   0.380E-01    0.125E-01
DAV:  19    -0.915185404082E+03    0.12597E-03   -0.27064E-03 24840   0.267E-01    0.853E-02
DAV:  20    -0.915185421202E+03   -0.17120E-04   -0.11408E-03 17190   0.173E-01    0.757E-02
DAV:  21    -0.915185420901E+03    0.30136E-06   -0.28669E-04 14985   0.133E-01    0.335E-02
DAV:  22    -0.915185481442E+03   -0.60541E-04   -0.32174E-04 15315   0.140E-01    0.334E-02
DAV:  23    -0.915185478808E+03    0.26337E-05   -0.90811E-05 10410   0.687E-02    0.215E-02
DAV:  24    -0.915185451326E+03    0.27483E-04   -0.38507E-05  9840   0.635E-02    0.791E-03
DAV:  25    -0.915185447780E+03    0.35455E-05   -0.67030E-05 10665   0.581E-02
   1 F= -.91518545E+03 E0= -.91518545E+03  d E =-.354470E-15  mag=    18.0000
```

Transport needs the bands' slopes within a few kT of each edge, which a uniform mesh smooths over where a valley is narrow. So the levels were found on a 4×4×4 mesh, and its spacing was then halved, up to three times, wherever a band bends sharply near an edge. That gave 124 distinct k-points, 36 of them on the uniform mesh. 45 valence and 12 conduction levels come within 1.2 eV of the edges, and BoltzTraP2 fitted each by a Fourier series that reaches 88 Å in real space. The density, the levels and the fit took 13747 s on 60 CPUs (AMD EPYC).

These are the levels in eV that VASP returned at those k-points, beginning with the nearest to either edge. V1 is the highest valence level and C1 the lowest conduction level.

| k | V3 | V2 | V1 | C1 | C2 | C3 |
| --- | --- | --- | --- | --- | --- | --- |
| (0, 0, 0) | 1.6525 | 1.6644 | 1.8442 | 3.2667 | 3.3753 | 3.4105 |
| (0, 0, 0.125) | 1.6462 | 1.6630 | 1.8442 | 3.2768 | 3.3692 | 3.4021 |
| (0, 0, 0.25) | 1.6458 | 1.6594 | 1.8439 | 3.3030 | 3.3557 | 3.3805 |
| (0, 0, 0.375) | 1.6433 | 1.6556 | 1.8437 | 3.3264 | 3.3512 | 3.3665 |
| (0, 0, 0.5) | 1.6417 | 1.6540 | 1.8435 | 3.3339 | 3.3398 | 3.3827 |
| (0.125, 0, 0) | 1.6525 | 1.6559 | 1.8347 | 3.2741 | 3.3588 | 3.3984 |
| (0, 0.125, 0) | 1.6282 | 1.6492 | 1.7973 | 3.2743 | 3.3742 | 3.4003 |
| (0.125, 0, −0.25) | 1.6564 | 1.6618 | 1.8359 | 3.3113 | 3.3405 | 3.3821 |
| (0.125, 0, −0.125) | 1.6576 | 1.6634 | 1.8357 | 3.2853 | 3.3496 | 3.3962 |
| (0.125, 0, −0.375) | 1.6527 | 1.6543 | 1.8354 | 3.3301 | 3.3371 | 3.3778 |
| (0.125, 0, 0.5) | 1.6469 | 1.6488 | 1.8344 | 3.3303 | 3.3382 | 3.3664 |
| (0.125, 0.125, 0) | 1.6196 | 1.6500 | 1.7936 | 3.2768 | 3.3666 | 3.3927 |
| (0.125, 0, 0.125) | 1.6481 | 1.6523 | 1.8337 | 3.2809 | 3.3610 | 3.3896 |
| (0.125, 0, 0.375) | 1.6434 | 1.6470 | 1.8335 | 3.3200 | 3.3482 | 3.3577 |
| (0.125, 0, 0.25) | 1.6441 | 1.6486 | 1.8332 | 3.3005 | 3.3493 | 3.3832 |
| (0.125, 0.125, 0.125) | 1.6173 | 1.6337 | 1.7958 | 3.2806 | 3.3736 | 3.3833 |
| (0, 0.125, 0.125) | 1.6191 | 1.6498 | 1.8008 | 3.2807 | 3.3722 | 3.3960 |
| (0.125, −0.125, 0) | 1.6329 | 1.6484 | 1.7939 | 3.2836 | 3.3541 | 3.4008 |
| (0.5, 0.5, 0.5) | 1.5438 | 1.5855 | 1.6478 | 3.2866 | 3.3658 | 3.4031 |
| (0, 0.125, −0.125) | 1.6176 | 1.6244 | 1.7976 | 3.2873 | 3.3634 | 3.3894 |
| (0, 0.25, 0) | 1.5902 | 1.6380 | 1.6973 | 3.2874 | 3.3751 | 3.3828 |
| (0.25, 0.125, 0) | 1.6251 | 1.6391 | 1.7822 | 3.2897 | 3.3451 | 3.3834 |
| (0.125, 0.125, −0.125) | 1.6190 | 1.6308 | 1.7949 | 3.2903 | 3.3549 | 3.3870 |
| (0.125, −0.125, 0.125) | 1.6136 | 1.6440 | 1.7917 | 3.2906 | 3.3494 | 3.3982 |
| (0.25, 0.125, 0.125) | 1.6041 | 1.6367 | 1.7810 | 3.2927 | 3.3526 | 3.3685 |
| (0.25, 0, 0) | 1.6328 | 1.6583 | 1.8107 | 3.2934 | 3.3337 | 3.3854 |
| (0.125, −0.125, −0.125) | 1.6191 | 1.6623 | 1.7964 | 3.2936 | 3.3484 | 3.3963 |
| (0.5, 0, 0) | 1.6014 | 1.6487 | 1.7739 | 3.2946 | 3.3551 | 3.3716 |
| (0.125, 0.125, 0.25) | 1.6167 | 1.6309 | 1.7982 | 3.2946 | 3.3705 | 3.3744 |
| (0.25, 0, 0.125) | 1.6285 | 1.6554 | 1.8091 | 3.2957 | 3.3387 | 3.3702 |
| (0.25, 0.25, 0) | 1.5669 | 1.6335 | 1.6947 | 3.2969 | 3.3566 | 3.3807 |
| (0.25, 0.125, −0.125) | 1.6201 | 1.6467 | 1.7834 | 3.2974 | 3.3386 | 3.3888 |
| (0.375, 0.125, 0) | 1.6182 | 1.6309 | 1.7625 | 3.2977 | 3.3456 | 3.3770 |
| (0.5, 0, 0.125) | 1.5969 | 1.6518 | 1.7743 | 3.2977 | 3.3472 | 3.3643 |
| (0.375, 0.125, −0.125) | 1.6167 | 1.6418 | 1.7650 | 3.2978 | 3.3442 | 3.3825 |
| (0.25, 0.125, 0.25) | 1.6034 | 1.6301 | 1.7804 | 3.2979 | 3.3581 | 3.3602 |
| (0.25, 0, −0.25) | 1.6394 | 1.6721 | 1.8130 | 3.3130 | 3.3316 | 3.3808 |
| (0.5, 0.125, 0) | 1.6020 | 1.6373 | 1.7487 | 3.2980 | 3.3611 | 3.3702 |
| (0.375, 0, −0.125) | 1.6109 | 1.6625 | 1.7865 | 3.2982 | 3.3416 | 3.3789 |
| (0.25, 0, −0.375) | 1.6380 | 1.6634 | 1.8126 | 3.3193 | 3.3319 | 3.3681 |
| (0.25, 0, −0.125) | 1.6374 | 1.6704 | 1.8123 | 3.3007 | 3.3304 | 3.3892 |
| (0.375, 0.125, 0.375) | 1.6094 | 1.6296 | 1.7584 | 3.2988 | 3.3407 | 3.3527 |
| (0.5, 0.25, 0.5) | 1.5922 | 1.6114 | 1.6901 | 3.2990 | 3.3434 | 3.3553 |
| (0.375, 0, 0) | 1.6095 | 1.6540 | 1.7850 | 3.2994 | 3.3380 | 3.3771 |
| (0.25, 0, 0.5) | 1.6338 | 1.6532 | 1.8112 | 3.3163 | 3.3331 | 3.3524 |
| (0, 0.125, 0.25) | 1.6226 | 1.6490 | 1.8043 | 3.3003 | 3.3642 | 3.3813 |
| (0.375, 0, 0.375) | 1.6115 | 1.6473 | 1.7851 | 3.3004 | 3.3224 | 3.3577 |
| (0.5, 0.125, 0.375) | 1.6061 | 1.6396 | 1.7457 | 3.3005 | 3.3273 | 3.3538 |
| (0.5, 0.125, −0.125) | 1.6073 | 1.6352 | 1.7518 | 3.3009 | 3.3536 | 3.3611 |
| (0.25, 0.25, 0.25) | 1.5952 | 1.6039 | 1.7015 | 3.3010 | 3.3472 | 3.3877 |
| (0.25, 0, 0.375) | 1.6294 | 1.6491 | 1.8096 | 3.3080 | 3.3324 | 3.3627 |
| (0.25, 0.125, 0.375) | 1.6022 | 1.6252 | 1.7814 | 3.3020 | 3.3551 | 3.3582 |
| (0.25, 0, 0.25) | 1.6273 | 1.6522 | 1.8087 | 3.3021 | 3.3345 | 3.3723 |
| (0.5, 0.125, 0.5) | 1.6120 | 1.6305 | 1.7491 | 3.3021 | 3.3212 | 3.3510 |
| (0.5, 0.125, 0.125) | 1.5868 | 1.6454 | 1.7460 | 3.3025 | 3.3483 | 3.3695 |
| (0.5, 0, 0.375) | 1.6128 | 1.6478 | 1.7755 | 3.3027 | 3.3191 | 3.3498 |
| (0, 0.5, 0) | 1.5295 | 1.5953 | 1.6301 | 3.3028 | 3.3348 | 3.3966 |
| (0.5, 0, 0.25) | 1.6004 | 1.6526 | 1.7750 | 3.3030 | 3.3305 | 3.3551 |
| (0.375, 0, −0.25) | 1.6144 | 1.6661 | 1.7875 | 3.3035 | 3.3351 | 3.3704 |
| (0.25, 0.25, 0.5) | 1.5616 | 1.5976 | 1.7080 | 3.3037 | 3.3476 | 3.3808 |
| (0.25, −0.125, 0.125) | 1.6041 | 1.6525 | 1.7741 | 3.3042 | 3.3312 | 3.3740 |
| (0.375, 0, 0.25) | 1.6044 | 1.6509 | 1.7840 | 3.3042 | 3.3283 | 3.3544 |
| (0.375, 0.125, 0.25) | 1.5917 | 1.6374 | 1.7574 | 3.3044 | 3.3394 | 3.3539 |
| (0.375, 0.125, 0.125) | 1.5902 | 1.6390 | 1.7591 | 3.3047 | 3.3411 | 3.3610 |
| (0.5, 0, 0.5) | 1.6133 | 1.6435 | 1.7756 | 3.3050 | 3.3091 | 3.3515 |
| (0.25, −0.125, 0) | 1.6149 | 1.6549 | 1.7768 | 3.3050 | 3.3300 | 3.3853 |
| (0.375, 0, 0.125) | 1.6014 | 1.6528 | 1.7839 | 3.3055 | 3.3324 | 3.3593 |
| (0.375, −0.125, 0.5) | 1.6043 | 1.6457 | 1.7559 | 3.3055 | 3.3149 | 3.3605 |
| (0, 0.125, 0.375) | 1.6211 | 1.6439 | 1.8050 | 3.3175 | 3.3530 | 3.3829 |
| (0.375, 0.125, 0.5) | 1.6050 | 1.6283 | 1.7615 | 3.3061 | 3.3353 | 3.3444 |
| (0.375, 0, 0.5) | 1.6149 | 1.6500 | 1.7863 | 3.3064 | 3.3174 | 3.3518 |
| (0.375, −0.125, −0.125) | 1.5959 | 1.6566 | 1.7554 | 3.3066 | 3.3429 | 3.3787 |
| (0.5, 0.25, 0) | 1.5773 | 1.6200 | 1.6897 | 3.3067 | 3.3647 | 3.3756 |
| (0.375, 0.125, −0.25) | 1.6095 | 1.6476 | 1.7657 | 3.3067 | 3.3391 | 3.3681 |
| (0, 0.25, 0.25) | 1.5582 | 1.6272 | 1.7188 | 3.3068 | 3.3617 | 3.3861 |
| (0, 0.125, 0.5) | 1.6177 | 1.6355 | 1.8038 | 3.3288 | 3.3409 | 3.3926 |
| (0.25, 0.5, 0.5) | 1.5291 | 1.5813 | 1.6329 | 3.3074 | 3.3526 | 3.3920 |
| (0.5, 0.125, 0.25) | 1.5883 | 1.6458 | 1.7449 | 3.3075 | 3.3293 | 3.3622 |
| (0.375, −0.125, 0) | 1.6000 | 1.6498 | 1.7551 | 3.3076 | 3.3379 | 3.3772 |
| (0.125, 0.125, 0.375) | 1.6152 | 1.6294 | 1.7994 | 3.3079 | 3.3599 | 3.3714 |
| (0.5, 0.125, −0.25) | 1.6080 | 1.6373 | 1.7535 | 3.3086 | 3.3407 | 3.3462 |
| (0.375, −0.125, −0.375) | 1.6008 | 1.6545 | 1.7544 | 3.3088 | 3.3209 | 3.3647 |
| (0.375, 0, −0.375) | 1.6168 | 1.6599 | 1.7873 | 3.3090 | 3.3246 | 3.3539 |
| (0, 0.125, −0.375) | 1.6161 | 1.6277 | 1.8018 | 3.3379 | 3.3465 | 3.3573 |
| (0.25, −0.25, 0.5) | 1.5649 | 1.6403 | 1.7047 | 3.3093 | 3.3290 | 3.3771 |
| (0.375, −0.125, 0.375) | 1.6072 | 1.6410 | 1.7572 | 3.3095 | 3.3131 | 3.3614 |
| (0.25, −0.25, 0.25) | 1.5948 | 1.6404 | 1.7015 | 3.3098 | 3.3295 | 3.3790 |
| (0.25, −0.125, 0.25) | 1.6032 | 1.6519 | 1.7737 | 3.3098 | 3.3217 | 3.3798 |
| (0.375, −0.125, −0.25) | 1.5954 | 1.6586 | 1.7548 | 3.3102 | 3.3323 | 3.3736 |
| (0.125, −0.125, 0.25) | 1.6081 | 1.6427 | 1.7914 | 3.3106 | 3.3357 | 3.3806 |
| (0, 0.125, −0.25) | 1.6171 | 1.6236 | 1.7997 | 3.3176 | 3.3470 | 3.3694 |
| (0.125, 0.125, 0.5) | 1.6147 | 1.6240 | 1.7997 | 3.3209 | 3.3440 | 3.3779 |
| (0.125, 0.125, −0.375) | 1.6159 | 1.6209 | 1.7992 | 3.3342 | 3.3381 | 3.3714 |
| (0.5, 0.125, −0.375) | 1.6130 | 1.6329 | 1.7526 | 3.3121 | 3.3226 | 3.3443 |
| (0.375, −0.125, 0.25) | 1.5996 | 1.6436 | 1.7565 | 3.3126 | 3.3231 | 3.3556 |
| (0.375, −0.125, 0.125) | 1.5961 | 1.6461 | 1.7552 | 3.3131 | 3.3310 | 3.3588 |
| (0.25, −0.25, 0) | 1.5991 | 1.6281 | 1.7104 | 3.3132 | 3.3405 | 3.3804 |
| (0.125, −0.125, −0.25) | 1.6195 | 1.6644 | 1.7977 | 3.3153 | 3.3423 | 3.3797 |
| (0.5, 0.5, 0.25) | 1.5293 | 1.5741 | 1.6310 | 3.3133 | 3.3538 | 3.3853 |
| (0.25, 0.125, −0.25) | 1.6087 | 1.6426 | 1.7845 | 3.3133 | 3.3347 | 3.3809 |
| (0.125, 0.125, −0.25) | 1.6175 | 1.6233 | 1.7976 | 3.3184 | 3.3423 | 3.3745 |
| (0.125, −0.125, −0.375) | 1.6174 | 1.6587 | 1.7973 | 3.3265 | 3.3366 | 3.3892 |
| (0.25, 0.125, 0.5) | 1.6038 | 1.6248 | 1.7834 | 3.3137 | 3.3413 | 3.3561 |
| (0.25, −0.125, 0.375) | 1.6015 | 1.6507 | 1.7752 | 3.3149 | 3.3159 | 3.3719 |
| (0.125, −0.125, 0.5) | 1.6133 | 1.6502 | 1.7956 | 3.3287 | 3.3301 | 3.3792 |
| (0.25, −0.125, 0.5) | 1.6013 | 1.6547 | 1.7765 | 3.3155 | 3.3199 | 3.3701 |
| (0.25, −0.125, −0.125) | 1.6096 | 1.6636 | 1.7788 | 3.3156 | 3.3260 | 3.3868 |
| (0.375, 0.125, −0.375) | 1.6081 | 1.6392 | 1.7645 | 3.3173 | 3.3344 | 3.3420 |
| (0.125, −0.125, 0.375) | 1.6093 | 1.6439 | 1.7932 | 3.3274 | 3.3310 | 3.3644 |
| (0.25, 0.5, 0) | 1.5437 | 1.5905 | 1.6200 | 3.3187 | 3.3632 | 3.3739 |
| (0.5, 0.5, 0) | 1.5303 | 1.5580 | 1.6113 | 3.3188 | 3.3594 | 3.3803 |
| (0, 0.25, −0.25) | 1.5654 | 1.6040 | 1.7056 | 3.3200 | 3.3540 | 3.3614 |
| (0.25, −0.125, −0.375) | 1.6024 | 1.6624 | 1.7774 | 3.3201 | 3.3255 | 3.3814 |
| (0.5, 0.25, 0.25) | 1.5667 | 1.6341 | 1.6765 | 3.3205 | 3.3309 | 3.3720 |
| (0.5, 0.25, −0.25) | 1.5955 | 1.6070 | 1.6978 | 3.3214 | 3.3342 | 3.3578 |
| (0.25, −0.125, −0.25) | 1.6050 | 1.6670 | 1.7785 | 3.3215 | 3.3315 | 3.3756 |
| (0.25, 0.25, −0.25) | 1.5704 | 1.6060 | 1.7027 | 3.3219 | 3.3345 | 3.3846 |
| (0.25, 0.5, 0.25) | 1.5391 | 1.5902 | 1.6393 | 3.3224 | 3.3278 | 3.3971 |
| (0.25, 0.125, −0.375) | 1.6069 | 1.6311 | 1.7847 | 3.3260 | 3.3318 | 3.3619 |
| (0, 0.5, 0.5) | 1.5507 | 1.5730 | 1.6163 | 3.3265 | 3.3539 | 3.3706 |
| (0, 0.25, 0.5) | 1.5481 | 1.6162 | 1.7175 | 3.3275 | 3.3357 | 3.4001 |
| (0, 0.5, 0.25) | 1.5383 | 1.5835 | 1.6242 | 3.3284 | 3.3327 | 3.3732 |
| (0.25, −0.25, −0.25) | 1.5667 | 1.6383 | 1.7098 | 3.3327 | 3.3401 | 3.3720 |
| (0.25, 0.5, −0.25) | 1.5210 | 1.5874 | 1.6092 | 3.3409 | 3.3560 | 3.3852 |

BoltzTraP2 returned 1.8442 eV for the valence band's top and 3.2667 eV for the conduction band's bottom. Their difference is a gap of 1.422 eV, against 1.348 eV in the run that relaxed the cell, which had rVV10 and other settings, and no Hubbard term. The gap is left as it is, with no hybrid's correction.

A series can swing between its points, so 36 further k-points beside the edges were calculated and kept out of the fit:

| k | V1 calculated | V1 fitted | C1 calculated | C1 fitted |
| --- | --- | --- | --- | --- |
| (0.007, −0.018, −0.011) | 1.8432 | 1.8432 | 3.2670 | 3.2670 |
| (−0.039, −0.013, 0.028) | 1.8429 | 1.8427 | 3.2681 | 3.2680 |
| (−0.024, 0.048, −0.071) | 1.8359 | 1.8361 | 3.2723 | 3.2723 |
| (−0.102, 0.088, 0.057) | 1.8157 | 1.8160 | 3.2796 | 3.2790 |
| (0.007, −0.018, 0.239) | 1.8426 | 1.8427 | 3.3017 | 3.3020 |
| (−0.039, −0.013, 0.278) | 1.8428 | 1.8428 | 3.3128 | 3.3126 |
| (−0.024, 0.048, 0.179) | 1.8377 | 1.8375 | 3.2870 | 3.2871 |
| (−0.102, 0.088, 0.307) | 1.8180 | 1.8179 | 3.3199 | 3.3196 |
| (0.007, −0.018, 0.489) | 1.8426 | 1.8425 | 3.3341 | 3.3339 |
| (−0.039, −0.013, −0.472) | 1.8423 | 1.8422 | 3.3314 | 3.3321 |
| (−0.024, 0.048, 0.429) | 1.8372 | 1.8370 | 3.3274 | 3.3286 |
| (−0.102, 0.088, −0.443) | 1.8153 | 1.8154 | 3.3304 | 3.3322 |
| (0.007, 0.232, −0.011) | 1.7095 | 1.7099 | 3.2861 | 3.2857 |
| (−0.039, 0.237, 0.028) | 1.7168 | 1.7124 | 3.2870 | 3.2877 |
| (−0.024, 0.298, −0.071) | 1.6675 | 1.6709 | 3.2940 | 3.2954 |
| (−0.102, 0.338, 0.057) | 1.6706 | 1.6666 | 3.2991 | 3.3068 |
| (0.257, −0.018, −0.011) | 1.8078 | 1.8077 | 3.2963 | 3.2961 |
| (0.211, −0.013, 0.028) | 1.8178 | 1.8181 | 3.2873 | 3.2878 |
| (0.226, 0.048, −0.071) | 1.8137 | 1.8143 | 3.2904 | 3.2905 |
| (0.148, 0.088, 0.057) | 1.8128 | 1.8124 | 3.2767 | 3.2769 |
| (0.257, −0.018, 0.489) | 1.8082 | 1.8082 | 3.3147 | 3.3150 |
| (0.211, −0.013, −0.472) | 1.8188 | 1.8190 | 3.3220 | 3.3223 |
| (0.226, 0.048, 0.429) | 1.8124 | 1.8124 | 3.3122 | 3.3119 |
| (0.148, 0.088, −0.443) | 1.8151 | 1.8151 | 3.3293 | 3.3296 |
| (0.257, −0.018, −0.261) | 1.8100 | 1.8099 | 3.3138 | 3.3141 |
| (0.211, −0.013, −0.222) | 1.8203 | 1.8203 | 3.3122 | 3.3111 |
| (0.226, 0.048, −0.321) | 1.8148 | 1.8151 | 3.3211 | 3.3213 |
| (0.148, 0.088, −0.193) | 1.8143 | 1.8142 | 3.3025 | 3.3029 |
| (−0.493, −0.018, −0.011) | 1.7734 | 1.7734 | 3.2947 | 3.2947 |
| (0.461, −0.013, 0.028) | 1.7746 | 1.7745 | 3.2959 | 3.2963 |
| (0.476, 0.048, −0.071) | 1.7717 | 1.7717 | 3.2953 | 3.2949 |
| (0.398, 0.088, 0.057) | 1.7695 | 1.7700 | 3.2996 | 3.2999 |
| (−0.493, 0.482, 0.489) | 1.6477 | 1.6475 | 3.2869 | 3.2870 |
| (0.461, 0.487, −0.472) | 1.6466 | 1.6461 | 3.2878 | 3.2885 |
| (0.476, −0.452, 0.429) | 1.6490 | 1.6477 | 3.2905 | 3.2927 |
| (0.398, −0.412, −0.443) | 1.6441 | 1.6396 | 3.2979 | 3.3009 |

Over all the bands, weighted by how near each level is to its edge, the root mean square miss is 2.3 meV. The series doesn't overshoot the calculated edges.

### Valleys and band edges

A valley is a minimum of a band's distance from the gap. Minima with a barrier of under 15 meV between them count as one valley, which is placed at a point of symmetry if it holds one, and its depth is that of its lowest point. These lie within 0.3 eV of their edge. Copies are those that symmetry makes, less any that are joined in that way, and more copies or bands hold more carriers at the same energy. Each band here holds one electron to a cell, since the two spins are counted apart.

| Carriers | k | Depth (eV) | Copies | Bands |
| --- | --- | --- | --- | --- |
| holes | (0, 0, 0) | 0.000 | 1 | 1 |
| holes | (−0.229, 0.056, 0.194) | 0.169 | 2 | 1 |
| holes | (0, 0, 0) | 0.180 | 1 | 1 |
| holes | (0, 0, 0) | 0.198 | 1 | 1 |
| holes | (0.5, 0, 0.5) | 0.235 | 1 | 1 |
| holes | (0, 0, 0) | 0.256 | 1 | 1 |
| electrons | (0, 0, 0) | 0.000 | 1 | 1 |
| electrons | (0.5, 0, 0.5) | 0.042 | 1 | 1 |
| electrons | (0, 0.5, 0.5) | 0.129 | 1 | 1 |
| electrons | (0, 0, 0.5) | 0.152 | 1 | 1 |
| electrons | (0, 0, 0) | 0.185 | 1 | 1 |
| electrons | (−0.25, −0.472, 0.472) | 0.204 | 2 | 1 |
| electrons | (0.5, 0.5, 0) | 0.242 | 1 | 1 |
| electrons | (0.5, 0.5, 0.5) | 0.260 | 1 | 1 |
| electrons | (0.5, 0.5, 0) | 0.278 | 1 | 1 |

The highest valence band is 0.24 eV wide among the calculated points, and the lowest conduction band 0.07 eV.

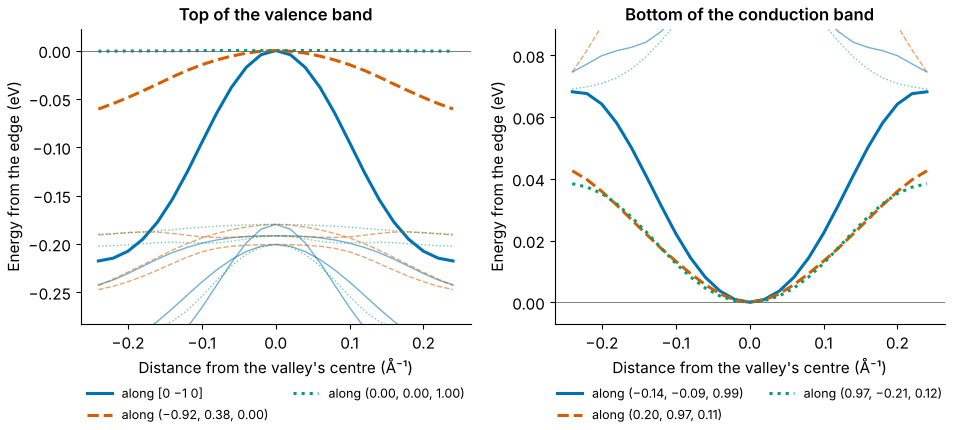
The interpolated bands of Lu2Cr3I12F3 (S2) near each edge, in r²SCAN+U, along the three principal axes of that side's conductivity. Thick lines are the band at the edge, and thin ones any of the next three that come into view. The two panels have their own scales.

The band at the holes' edge, in eV from that edge, through k = (0, 0, 0):

| Distance (Å⁻¹) | Along [0 −1 0] | Along (−0.92, 0.38, 0.00) | Along (0.00, 0.00, 1.00) |
| --- | --- | --- | --- |
| −0.24 | −0.2177 | −0.0605 | −0.0007 |
| −0.22 | −0.2148 | −0.0549 | −0.0006 |
| −0.20 | −0.2076 | −0.0486 | −0.0005 |
| −0.18 | −0.1953 | −0.0418 | −0.0004 |
| −0.16 | −0.1775 | −0.0347 | −0.0004 |
| −0.14 | −0.1541 | −0.0274 | −0.0003 |
| −0.12 | −0.1260 | −0.0206 | −0.0002 |
| −0.10 | −0.0952 | −0.0147 | −0.0001 |
| −0.08 | −0.0649 | −0.0098 | 0.0000 |
| −0.06 | −0.0382 | −0.0058 | 0.0000 |
| −0.04 | −0.0175 | −0.0027 | 0.0000 |
| −0.02 | −0.0044 | −0.0007 | 0.0000 |
| 0.00 | 0.0000 | 0.0000 | 0.0000 |
| 0.02 | −0.0044 | −0.0007 | 0.0000 |
| 0.04 | −0.0175 | −0.0027 | 0.0000 |
| 0.06 | −0.0382 | −0.0058 | 0.0000 |
| 0.08 | −0.0649 | −0.0098 | 0.0000 |
| 0.10 | −0.0952 | −0.0147 | −0.0001 |
| 0.12 | −0.1260 | −0.0206 | −0.0002 |
| 0.14 | −0.1541 | −0.0274 | −0.0003 |
| 0.16 | −0.1775 | −0.0347 | −0.0004 |
| 0.18 | −0.1953 | −0.0418 | −0.0004 |
| 0.20 | −0.2076 | −0.0486 | −0.0005 |
| 0.22 | −0.2148 | −0.0549 | −0.0006 |
| 0.24 | −0.2177 | −0.0605 | −0.0007 |

Its rise is its mean move away from the gap at ±0.04 Å⁻¹, and a parabola has m/mₑ = 3.81 eV Å² × k² over that rise. These masses are the fitted series' at this one point, and the next section's average over all the warm carriers.

| Along | Rise (meV) | Mass (mₑ) |
| --- | --- | --- |
| [0 −1 0] | 17.50 | 0.35 |
| (−0.92, 0.38, 0.00) | 2.70 | 2.3 |
| (0.00, 0.00, 1.00) | 0.00 | flat |

The band at the electrons' edge, in eV from that edge, through k = (0, 0, 0):

| Distance (Å⁻¹) | Along (−0.14, −0.09, 0.99) | Along (0.20, 0.97, 0.11) | Along (0.97, −0.21, 0.12) |
| --- | --- | --- | --- |
| −0.24 | 0.0682 | 0.0426 | 0.0384 |
| −0.22 | 0.0676 | 0.0397 | 0.0373 |
| −0.20 | 0.0642 | 0.0359 | 0.0352 |
| −0.18 | 0.0581 | 0.0315 | 0.0319 |
| −0.16 | 0.0501 | 0.0268 | 0.0276 |
| −0.14 | 0.0409 | 0.0221 | 0.0228 |
| −0.12 | 0.0314 | 0.0175 | 0.0176 |
| −0.10 | 0.0223 | 0.0133 | 0.0126 |
| −0.08 | 0.0144 | 0.0093 | 0.0082 |
| −0.06 | 0.0081 | 0.0057 | 0.0046 |
| −0.04 | 0.0036 | 0.0027 | 0.0020 |
| −0.02 | 0.0009 | 0.0007 | 0.0005 |
| 0.00 | 0.0000 | 0.0000 | 0.0000 |
| 0.02 | 0.0009 | 0.0007 | 0.0005 |
| 0.04 | 0.0036 | 0.0027 | 0.0020 |
| 0.06 | 0.0081 | 0.0057 | 0.0046 |
| 0.08 | 0.0144 | 0.0093 | 0.0082 |
| 0.10 | 0.0223 | 0.0133 | 0.0126 |
| 0.12 | 0.0314 | 0.0175 | 0.0176 |
| 0.14 | 0.0409 | 0.0221 | 0.0228 |
| 0.16 | 0.0501 | 0.0268 | 0.0276 |
| 0.18 | 0.0581 | 0.0315 | 0.0319 |
| 0.20 | 0.0642 | 0.0359 | 0.0352 |
| 0.22 | 0.0676 | 0.0397 | 0.0373 |
| 0.24 | 0.0682 | 0.0426 | 0.0384 |

Its rises and masses are found in the same way. A rise that is smaller than the fit's miss gives only a rough mass.

| Along | Rise (meV) | Mass (mₑ) |
| --- | --- | --- |
| (−0.14, −0.09, 0.99) | 3.60 | 1.7 |
| (0.20, 0.97, 0.11) | 2.70 | 2.3 |
| (0.97, −0.21, 0.12) | 2.00 | 3.0 |

### Effective masses

The mass that counts for conduction averages over every valley and band that the carriers occupy. With one time τ between collisions, σ = ne²τ/m, so the calculated σ/τ and n give the tensor 1/m without any knowledge of τ.

For holes at 300 K, BoltzTraP2 returned these densities and conductivities, with σ/τ in 10¹⁶ S/(m s):

| Fermi level into the band (eV) | Holes per cm³ | xx | xy | xz | yy | yz | zz |
| --- | --- | --- | --- | --- | --- | --- | --- |
| −0.220 | 1.10×10¹⁶ | 0.0143 | 0.0197 | 0.0000 | 0.0539 | 0.0000 | 0.0001 |
| −0.200 | 2.37×10¹⁶ | 0.0309 | 0.0427 | −0.0001 | 0.1168 | 0.0000 | 0.0002 |
| −0.180 | 5.14×10¹⁶ | 0.0669 | 0.0925 | −0.0001 | 0.2530 | −0.0001 | 0.0004 |
| −0.160 | 1.11×10¹⁷ | 0.1450 | 0.2004 | −0.0003 | 0.5482 | −0.0002 | 0.0008 |
| −0.140 | 2.41×10¹⁷ | 0.3139 | 0.4340 | −0.0007 | 1.1868 | −0.0005 | 0.0018 |
| −0.120 | 5.22×10¹⁷ | 0.6783 | 0.9383 | −0.0015 | 2.5657 | −0.0010 | 0.0039 |
| −0.100 | 1.13×10¹⁸ | 1.4610 | 2.0226 | −0.0031 | 5.5298 | −0.0022 | 0.0084 |
| −0.080 | 2.42×10¹⁸ | 3.1243 | 4.3327 | −0.0067 | 11.8416 | −0.0046 | 0.0180 |
| −0.060 | 5.12×10¹⁸ | 6.5812 | 9.1611 | −0.0141 | 25.0194 | −0.0097 | 0.0385 |
| −0.040 | 1.06×10¹⁹ | 13.4555 | 18.8762 | −0.0288 | 51.4741 | −0.0193 | 0.0813 |
| −0.020 | 2.11×10¹⁹ | 26.0525 | 37.1104 | −0.0550 | 100.9070 | −0.0356 | 0.1672 |
| 0.000 | 3.94×10¹⁹ | 46.2574 | 67.7509 | −0.0949 | 183.3030 | −0.0567 | 0.3311 |
| +0.020 | 6.76×10¹⁹ | 73.2599 | 112.2840 | −0.1407 | 301.5070 | −0.0695 | 0.6260 |

Between those rows, the 1.0×10¹⁷ holes per cm³ of a net doping of 10¹⁷ have this σ/τ, in the same unit:

```
    0.1301     0.1798    -0.0003
    0.1798     0.4918    -0.0002
   -0.0003    -0.0002     0.0007
```

Dividing by ne²/mₑ = 0.2818, also in that unit, gives 1/m in 1/mₑ:

```
    0.462     0.638    -0.001
    0.638     1.745    -0.001
   -0.001    -0.001     0.003
```

Its principal masses are 0.50 along [0 1 0], 5.0 along (0.92, −0.38, 0.00) and over 30 along (0.00, 0.00, 1.00). The conductivity mass of grains side by side is their harmonic mean, 1.36 mₑ. The Fermi level lies 0.163 eV from the edge, inside the gap, where one parabolic band of free electrons would hold 4.62×10¹⁶ per cm³. The density-of-states mass is therefore (1.00×10¹⁷/4.62×10¹⁶)^(2/3) = 1.67 mₑ.

With four different tenths of the k-points left out of the fit, though never the two at the edges, the conductivity mass is 1.372, 1.356, 1.365 and 1.359. Its largest change, 0.015 mₑ, is taken as the error from the sampling.

For electrons at 300 K, BoltzTraP2 returned these densities and conductivities, with σ/τ in 10¹⁶ S/(m s):

| Fermi level into the band (eV) | Electrons per cm³ | xx | xy | xz | yy | yz | zz |
| --- | --- | --- | --- | --- | --- | --- | --- |
| −0.252 | 1.15×10¹⁶ | 0.0019 | 0.0001 | −0.0003 | 0.0022 | −0.0001 | 0.0040 |
| −0.232 | 2.50×10¹⁶ | 0.0041 | 0.0002 | −0.0007 | 0.0047 | −0.0003 | 0.0086 |
| −0.212 | 5.43×10¹⁶ | 0.0090 | 0.0004 | −0.0014 | 0.0102 | −0.0007 | 0.0187 |
| −0.192 | 1.18×10¹⁷ | 0.0194 | 0.0009 | −0.0031 | 0.0220 | −0.0015 | 0.0404 |
| −0.172 | 2.55×10¹⁷ | 0.0421 | 0.0020 | −0.0066 | 0.0478 | −0.0033 | 0.0876 |
| −0.152 | 5.52×10¹⁷ | 0.0912 | 0.0042 | −0.0144 | 0.1035 | −0.0071 | 0.1898 |
| −0.132 | 1.20×10¹⁸ | 0.1974 | 0.0092 | −0.0312 | 0.2240 | −0.0154 | 0.4107 |
| −0.112 | 2.59×10¹⁸ | 0.4265 | 0.0198 | −0.0676 | 0.4841 | −0.0332 | 0.8873 |
| −0.092 | 5.60×10¹⁸ | 0.9187 | 0.0425 | −0.1463 | 1.0428 | −0.0715 | 1.9100 |
| −0.072 | 1.20×10¹⁹ | 1.9646 | 0.0904 | −0.3157 | 2.2306 | −0.1524 | 4.0786 |
| −0.052 | 2.57×10¹⁹ | 4.1389 | 0.1881 | −0.6774 | 4.7021 | −0.3189 | 8.5665 |
| −0.032 | 5.41×10¹⁹ | 8.4678 | 0.3744 | −1.4333 | 9.6311 | −0.6433 | 17.4089 |

Between those rows, the 1.0×10¹⁷ electrons per cm³ of a net doping of 10¹⁷ have this σ/τ, in the same unit:

```
    0.016514     0.000768    -0.002608
    0.000768     0.018740    -0.001288
   -0.002608    -0.001288     0.034372
```

Dividing by ne²/mₑ = 0.2818, also in that unit, gives 1/m in 1/mₑ:

```
    0.05860     0.00273    -0.00926
    0.00273     0.06650    -0.00457
   -0.00926    -0.00457     0.12198
```

Its principal masses are 8.1 along (−0.14, −0.09, 0.99), 15 along (0.20, 0.97, 0.11) and 18 along (0.97, −0.22, 0.12). The conductivity mass of grains side by side is their harmonic mean, 12.1 mₑ. The Fermi level lies 0.197 eV from the edge, inside the gap, where one parabolic band of free electrons would hold 1.25×10¹⁶ per cm³. The density-of-states mass is therefore (1.00×10¹⁷/1.25×10¹⁶)^(2/3) = 4.01 mₑ.

With four different tenths of the k-points left out of the fit, though never the two at the edges, the conductivity mass is 12.43, 12.23, 12.91 and 12.44. Its largest change, 0.77 mₑ, is taken as the error from the sampling. BoltzTraP2's four fits and sums, for both carriers, took 12 s on 4 CPUs (AMD EPYC).

Hotter carriers reach further from the edge, where a band is no longer a parabola and other valleys begin:

| Carriers | T (K) | Lightest | Middle | Heaviest | Conductivity mass | Density-of-states mass |
| --- | --- | --- | --- | --- | --- | --- |
| holes | 300 | 0.498 | 5.04 | over 30 | 1.36 | 1.67 |
| holes | 600 | 0.777 | 10.8 | over 30 | 2.15 | 1.61 |
| holes | 900 | 1.35 | 17.6 | over 30 | 3.64 | 1.79 |
| electrons | 300 | 8.08 | 15.0 | 17.6 | 12.1 | 4.01 |
| electrons | 600 | 17.7 | 26.0 | over 30 | 24.1 | 4.38 |
| electrons | 900 | 27.5 | over 30 | over 30 | over 30 | 4.26 |

### The undoped crystal

A band holds carriers as N = 2(m kT/2πħ²)^(3/2) levels at its edge would, with m the density-of-states mass above. Heat then excites nᵢ = √(N_c N_v) exp(−E_g/2kT) of each kind. The gap is 1.422 eV, as these bands have it, and is kept at its value for atoms at rest.

| T (K) | N_c (per cm³) | N_v (per cm³) | E_g/2kT | nᵢ (per cm³) | Fermi level above the valence top (eV) |
| --- | --- | --- | --- | --- | --- |
| 300 | 2.02×10²⁰ | 5.44×10¹⁹ | 27.51 | 1.18×10⁸ | 0.694 |
| 600 | 6.50×10²⁰ | 1.45×10²⁰ | 13.76 | 3.26×10¹⁴ | 0.672 |
| 900 | 1.15×10²¹ | 3.13×10²⁰ | 9.17 | 6.23×10¹⁶ | 0.661 |

### Limits

A mass's error bar is its largest change when a tenth of the k-points is left out of the fit. That covers the sampling alone, and not the functional or the model. Along (0.92, −0.38, 0.00) and (0.00, 0.00, 1.00) the holes' mass is over 3, so their motion that way would be by hopping, and band transport's values along it aren't to be believed. Two of the electrons' bands meet within 0.1 eV of the edge. The series rounds such a crossing, which can move the mass by more than its error bar. Spin–orbit coupling is left out of S2, though heavy elements make up much of a band edge in the run that relaxed the cell, so that side's mass is uncertain. Any open shell's filling is the one in which the run settled, and wasn't compared with others. No Boltzmann mobility is given. Moments that heat has disordered would scatter the carriers and change their bands, which this calculation leaves out. Whether the crystal can be doped is a question for its defects.
